# Simulated properties of Rb3Cu2SeBr3, polymorph S9

The nominal charges in Rb3Cu2SeBr3 are Rb +1, Cu +1, Se -2 and Br -1. A structure search gave the polymorphs and their orderings their names. “The learned potential” is the interatomic potential of that search. Our DFT code, like VASP, is a plane-wave DFT code. These logs supplement a report on the compound, whose other calculations supply the inputs that aren't derived here.

S9, an ordered state, as relaxed in r²SCAN+rVV10 with no U, in fractional coordinates:
P1; a 4.737, b 6.826, c 36.266, α 90.2, β 91.3, γ 90.2
Rb 0.411 0.986 0.471
Rb 0.459 0.991 0.742
Rb 0.912 0.481 0.269
Rb 0.438 0.989 0.606
Rb 0.469 0.994 0.877
Rb 0.049 0.489 0.947
Rb 0.918 0.485 0.404
Rb 0.961 0.490 0.675
Rb 0.375 0.983 0.335
Rb 0.936 0.487 0.539
Rb 0.310 0.978 0.199
Rb 0.995 0.493 0.811
Cu 0.503 0.508 0.136
Cu 0.361 0.098 0.059
Cu 0.864 0.247 0.070
Cu 0.932 0.046 0.011
Cu 0.009 0.546 0.108
Cu 0.457 0.734 0.083
Cu 0.853 0.576 0.040
Cu 0.949 0.884 0.075
Se 0.217 0.239 0.116
Se 0.241 0.780 0.025
Se 0.759 0.808 0.133
Se 0.604 0.306 0.016
Br 0.965 0.993 0.809
Br 0.949 0.990 0.674
Br 0.418 0.476 0.204
Br 0.413 0.483 0.337
Br 0.925 0.987 0.539
Br 0.967 0.994 0.943
Br 0.477 0.491 0.743
Br 0.448 0.489 0.607
Br 0.847 0.981 0.267
Br 0.894 0.985 0.403
Br 0.426 0.486 0.472
Br 0.520 0.494 0.879
Rb has 6 or 7 Se/Br at 3.30–3.81 Å; Cu has 2 or 3 Se/Br at 2.33–2.55 Å; Cu–Cu contacts of 2.48–2.50 Å.
By those neighbours, the Rb polyhedra share corners and edges with one another and form sheets; the Cu polyhedra share corners with one another and form sheets. All the bonds between cations and anions together form a three-dimensional network.

A calculation below may use another cell or other axes, or relax the structure again.

## Charges and bonding of Rb3Cu2SeBr3 in polymorph S9

It is one ordered structure, in space group P1.

Bader's analysis divides space at the surfaces across which the electron density has no gradient, so that each nucleus has a basin. The basins were found in the density of all electrons, rebuilt from the projector-augmented waves, with the weights of Yu and Trinkle in critic2. The smooth valence density was then added up in them, since a grid can't resolve the cusps at the nuclei.

The cell has 36 atoms, and these vectors in Å, which fix the axes x, y and z and all fractional coordinates: a₁ = (4.7374, 0.0050, 0.0046); a₂ = (-0.0266, 6.8257, 0.0065); a₃ = (-0.8886, -0.1696, 36.2542). The density is that of r²SCAN+rVV10 in VASP at 600 eV, on a 4×3×1 mesh of k-points, and is tabulated on a grid of 72×100×540 points.

```
       N       E                     dE             d eps       ncg     rms          rms(c)
DAV:   1    -0.536397391958E+03   -0.53640E+03   -0.13977E-04  3840   0.383E-02    0.266E-01
DAV:   2    -0.536397387710E+03    0.42479E-05   -0.80723E-06  1872   0.446E-02    0.251E-01
DAV:   3    -0.536397400737E+03   -0.13027E-04   -0.68977E-05  2944   0.147E-01    0.967E-02
DAV:   4    -0.536397387535E+03    0.13202E-04   -0.34026E-05  2576   0.793E-02    0.205E-02
DAV:   5    -0.536397380933E+03    0.66020E-05   -0.15347E-05  2200   0.650E-02
   1 F= -.53639738E+03 E0= -.53639738E+03  d E =-.813827E-11
```

This is critic2's table, with the atoms in order of atomic number. Volumes are in bohr³, each of 0.14818 Å³. The last column has the valence electrons in each basin, and the columns cp, ncp and mult, which label the sites, aren't used. Nor are Pop and Lap, the sums of the whole density and its Laplacian, which the cusps spoil.

```
* Integrated atomic properties
# Integrable properties 1 to 4
# Id   cp   ncp   Name  Z   mult     Volume            Pop             Lap          electrons
  1    1    1      Cu   29  --   1.03565944E+02  2.75912929E+01 -1.70805424E-01  1.06433994E+01
  2    2    2      Cu   29  --   8.83456594E+01  3.19943841E+01  5.84189035E-01  1.06942873E+01
  3    3    3      Cu   29  --   9.09910972E+01  2.87767224E+01 -2.57592606E-01  1.07579863E+01
  4    4    4      Cu   29  --   1.00996943E+02  2.83494720E+01 -2.50798658E-01  1.06004665E+01
  5    5    5      Cu   29  --   9.54698397E+01  2.73331467E+01 -5.55591409E-02  1.07764619E+01
  6    6    6      Cu   29  --   9.14903748E+01  2.78719212E+01  4.24578325E-02  1.07493135E+01
  7    7    7      Cu   29  --   1.05351896E+02  2.74335131E+01 -1.14698307E-02  1.07516304E+01
  8    8    8      Cu   29  --   8.36643085E+01  2.74999980E+01 -1.24240953E-01  1.07856005E+01
  9    9    9      Se   34  --   1.93606204E+02  3.41910582E+01  4.38297044E-02  6.59772465E+00
  10   10   10     Se   34  --   1.82758188E+02  3.31935587E+01 -1.95237096E-01  6.57727298E+00
  11   11   11     Se   34  --   2.06255948E+02  3.41261005E+01  7.56511553E-02  6.60449179E+00
  12   12   12     Se   34  --   2.06851701E+02  3.30508224E+01  6.95225755E-03  6.66012649E+00
  13   13   13     Br   35  --   3.34135171E+02  3.44922792E+01 -2.78879576E-01  7.83422435E+00
  14   14   14     Br   35  --   3.34958102E+02  3.65886693E+01 -7.68237011E-01  7.83433291E+00
  15   15   15     Br   35  --   3.02476446E+02  3.52930344E+01  4.67846959E-01  7.73447217E+00
  16   16   16     Br   35  --   3.33638585E+02  3.52988308E+01 -7.02387257E-01  7.83398956E+00
  17   17   17     Br   35  --   3.35284295E+02  3.48831908E+01 -2.67992212E-01  7.83457107E+00
  18   18   18     Br   35  --   3.01319323E+02  3.44533684E+01  2.49202104E-01  7.73294436E+00
  19   19   19     Br   35  --   3.35728247E+02  3.52245702E+01 -4.39943652E-01  7.83485138E+00
  20   20   20     Br   35  --   3.35242565E+02  3.72541511E+01 -8.09860589E-01  7.83449741E+00
  21   21   21     Br   35  --   3.35865484E+02  4.28323694E+01 -2.01571505E+00  7.83520651E+00
  22   22   22     Br   35  --   3.35608532E+02  3.42683480E+01 -8.22167223E-03  7.83484469E+00
  23   23   23     Br   35  --   3.34678583E+02  3.44998719E+01  1.23510445E-01  7.83418544E+00
  24   24   24     Br   35  --   3.35902377E+02  3.42428228E+01 -2.37077589E-02  7.83490049E+00
  25   25   25     Rb   37  --   2.00906487E+02  3.45768994E+01  4.09847451E-02  8.16528445E+00
  26   26   26     Rb   37  --   2.00417377E+02  3.52342635E+01  5.06038912E-01  8.16580527E+00
  27   27   27     Rb   37  --   1.99572336E+02  3.47456708E+01  1.70172988E+00  8.16702180E+00
  28   28   28     Rb   37  --   2.00646775E+02  3.45872494E+01  6.63517299E-01  8.16554912E+00
  29   29   29     Rb   37  --   1.99279801E+02  3.45708096E+01  3.47917783E-02  8.16730749E+00
  30   30   30     Rb   37  --   2.00739221E+02  3.49206998E+01  1.11319926E-01  8.16748716E+00
  31   31   31     Rb   37  --   2.00270237E+02  3.47718684E+01  6.50043911E-03  8.16597949E+00
  32   32   32     Rb   37  --   2.00885513E+02  3.50047030E+01  6.19675721E-01  8.16531929E+00
  33   33   33     Rb   37  --   2.01742340E+02  3.72965538E+01  5.79630133E-01  8.16469332E+00
  34   34   34     Rb   37  --   2.00561167E+02  3.47216953E+01  2.96099748E-01  8.16562508E+00
  35   35   35     Rb   37  --   2.00681917E+02  3.49857405E+01 -4.45223160E-02  8.16339460E+00
  36   36   36     Rb   37  --   2.01572479E+02  3.48393459E+01  2.71242729E-01  8.16475453E+00
------------------------------------------------------------------------------------------------
  Sum                            7.91146146E+03  1.21099900E+03 -5.83738613E-12  3.04000004E+02
```

critic2 took 13.3 s, reading the grids included, with 16 threads (AMD EPYC).

The basins hold 304.000 of the cell's 304 valence electrons, and fill 1172.36 of its 1172.36 Å³. An atom's charge is the valence count that the calculation gives it, less the electrons N in its basin. Its radius is that of a sphere of the basin's volume.

| Site | Atoms | Fractional position | Valence | N | Charge (e) | Volume (Å³) | Radius (Å) |
| --- | --- | --- | --- | --- | --- | --- | --- |
| Rb1 | 1 | 0.411 0.986 0.471 | 9 | 8.165 | +0.835 | 29.77 | 1.92 |
| Rb2 | 1 | 0.459 0.991 0.742 | 9 | 8.166 | +0.834 | 29.70 | 1.92 |
| Rb3 | 1 | 0.912 0.481 0.269 | 9 | 8.167 | +0.833 | 29.57 | 1.92 |
| Rb4 | 1 | 0.438 0.989 0.606 | 9 | 8.165 | +0.835 | 29.73 | 1.92 |
| Rb5 | 1 | 0.469 0.994 0.877 | 9 | 8.167 | +0.833 | 29.53 | 1.92 |
| Rb6 | 1 | 0.049 0.489 0.947 | 9 | 8.168 | +0.832 | 29.75 | 1.92 |
| Rb7 | 1 | 0.918 0.485 0.404 | 9 | 8.166 | +0.834 | 29.68 | 1.92 |
| Rb8 | 1 | 0.961 0.490 0.675 | 9 | 8.165 | +0.835 | 29.77 | 1.92 |
| Rb9 | 1 | 0.375 0.983 0.335 | 9 | 8.165 | +0.835 | 29.90 | 1.93 |
| Rb10 | 1 | 0.936 0.487 0.539 | 9 | 8.166 | +0.834 | 29.72 | 1.92 |
| Rb11 | 1 | 0.310 0.978 0.199 | 9 | 8.163 | +0.837 | 29.74 | 1.92 |
| Rb12 | 1 | 0.995 0.493 0.811 | 9 | 8.165 | +0.835 | 29.87 | 1.92 |
| Cu1 | 1 | 0.503 0.508 0.136 | 11 | 10.643 | +0.357 | 15.35 | 1.54 |
| Cu2 | 1 | 0.361 0.098 0.059 | 11 | 10.694 | +0.306 | 13.09 | 1.46 |
| Cu3 | 1 | 0.864 0.247 0.070 | 11 | 10.758 | +0.242 | 13.48 | 1.48 |
| Cu4 | 1 | 0.932 0.046 0.011 | 11 | 10.601 | +0.399 | 14.97 | 1.53 |
| Cu5 | 1 | 0.009 0.546 0.108 | 11 | 10.777 | +0.223 | 14.15 | 1.50 |
| Cu6 | 1 | 0.457 0.734 0.083 | 11 | 10.749 | +0.251 | 13.56 | 1.48 |
| Cu7 | 1 | 0.853 0.576 0.040 | 11 | 10.752 | +0.248 | 15.61 | 1.55 |
| Cu8 | 1 | 0.949 0.884 0.075 | 11 | 10.786 | +0.214 | 12.40 | 1.44 |
| Se1 | 1 | 0.217 0.239 0.116 | 6 | 6.598 | -0.598 | 28.69 | 1.90 |
| Se2 | 1 | 0.241 0.780 0.025 | 6 | 6.577 | -0.577 | 27.08 | 1.86 |
| Se3 | 1 | 0.759 0.808 0.133 | 6 | 6.604 | -0.604 | 30.56 | 1.94 |
| Se4 | 1 | 0.604 0.306 0.016 | 6 | 6.660 | -0.660 | 30.65 | 1.94 |
| Br1 | 1 | 0.965 0.993 0.809 | 7 | 7.834 | -0.834 | 49.51 | 2.28 |
| Br2 | 1 | 0.949 0.990 0.674 | 7 | 7.834 | -0.834 | 49.64 | 2.28 |
| Br3 | 1 | 0.418 0.476 0.204 | 7 | 7.734 | -0.734 | 44.82 | 2.20 |
| Br4 | 1 | 0.413 0.483 0.337 | 7 | 7.834 | -0.834 | 49.44 | 2.28 |
| Br5 | 1 | 0.925 0.987 0.539 | 7 | 7.835 | -0.835 | 49.68 | 2.28 |
| Br6 | 1 | 0.967 0.994 0.943 | 7 | 7.733 | -0.733 | 44.65 | 2.20 |
| Br7 | 1 | 0.477 0.491 0.743 | 7 | 7.835 | -0.835 | 49.75 | 2.28 |
| Br8 | 1 | 0.448 0.489 0.607 | 7 | 7.835 | -0.835 | 49.68 | 2.28 |
| Br9 | 1 | 0.847 0.981 0.267 | 7 | 7.835 | -0.835 | 49.77 | 2.28 |
| Br10 | 1 | 0.894 0.985 0.403 | 7 | 7.835 | -0.835 | 49.73 | 2.28 |
| Br11 | 1 | 0.426 0.486 0.472 | 7 | 7.834 | -0.834 | 49.59 | 2.28 |
| Br12 | 1 | 0.520 0.494 0.879 | 7 | 7.835 | -0.835 | 49.78 | 2.28 |

For an error bar the charges were found again in r²SCAN with lighter settings: 500 eV, a 3×2×1 mesh, a grid of 60×90×432 points and no rVV10.

```
* Integrated atomic properties
# Integrable properties 1 to 4
# Id   cp   ncp   Name  Z   mult     Volume            Pop             Lap          electrons
  1    1    1      Cu   29  --   1.02952704E+02  2.84279292E+01  2.02241855E-01  1.06404255E+01
  2    2    2      Cu   29  --   8.84878658E+01  2.71827229E+01  4.13703194E-02  1.06942657E+01
  3    3    3      Cu   29  --   9.09899504E+01  2.78617728E+01 -8.50283164E-02  1.07533689E+01
  4    4    4      Cu   29  --   1.00530700E+02  2.92746059E+01  3.06620183E-01  1.05966999E+01
  5    5    5      Cu   29  --   9.58617502E+01  2.76169015E+01  4.29982950E-02  1.07781529E+01
  6    6    6      Cu   29  --   9.09869577E+01  2.79178166E+01  3.40567751E-02  1.07403654E+01
  7    7    7      Cu   29  --   1.06111548E+02  2.75670457E+01 -2.83333700E-01  1.07567907E+01
  8    8    8      Cu   29  --   8.39475511E+01  2.73668944E+01  5.80530077E-02  1.07841632E+01
  9    9    9      Se   34  --   1.94183387E+02  3.30936501E+01 -2.25765238E-02  6.60198239E+00
  10   10   10     Se   34  --   1.82945665E+02  3.31834397E+01 -2.51261427E-01  6.58333564E+00
  11   11   11     Se   34  --   2.05994153E+02  3.29592171E+01 -4.54801001E-02  6.60685873E+00
  12   12   12     Se   34  --   2.06728064E+02  3.32176335E+01  1.13351919E-01  6.66043922E+00
  13   13   13     Br   35  --   3.34006883E+02  3.45128738E+01 -5.79774026E-02  7.83618319E+00
  14   14   14     Br   35  --   3.34985115E+02  3.66722000E+01  1.82191863E-01  7.83856474E+00
  15   15   15     Br   35  --   3.02118929E+02  5.13618040E+01 -3.52081247E+00  7.73301272E+00
  16   16   16     Br   35  --   3.33593203E+02  3.41770840E+01  4.71945439E-01  7.83591054E+00
  17   17   17     Br   35  --   3.35305989E+02  3.43462699E+01 -1.80548423E+00  7.83927765E+00
  18   18   18     Br   35  --   3.00816979E+02  3.44031749E+01 -1.05415775E+01  7.73265042E+00
  19   19   19     Br   35  --   3.35744439E+02  3.49434920E+01 -1.39976767E-01  7.83805249E+00
  20   20   20     Br   35  --   3.35310826E+02  3.55250518E+01 -1.01178488E+00  7.83930785E+00
  21   21   21     Br   35  --   3.35783423E+02  3.44237116E+01 -9.14620852E-02  7.83630319E+00
  22   22   22     Br   35  --   3.35589865E+02  3.43207159E+01  6.37236920E-03  7.83792462E+00
  23   23   23     Br   35  --   3.34733079E+02  3.44121586E+01  1.41181102E-02  7.83838364E+00
  24   24   24     Br   35  --   3.35886013E+02  3.42968211E+01 -6.09405979E-01  7.83592769E+00
  25   25   25     Rb   37  --   2.00986881E+02  3.44651876E+01  1.65395272E-02  8.16393728E+00
  26   26   26     Rb   37  --   2.00485879E+02  3.44441596E+01 -2.69524469E-02  8.16394159E+00
  27   27   27     Rb   37  --   1.99589481E+02  3.45597977E+01  1.02656719E-02  8.16391040E+00
  28   28   28     Rb   37  --   2.00744334E+02  3.80812138E+01  7.63304039E-01  8.16452841E+00
  29   29   29     Rb   37  --   1.99334452E+02  3.47424534E+01 -4.93489826E-02  8.16433765E+00
  30   30   30     Rb   37  --   2.00667066E+02  1.01507265E+02  1.13241921E+01  8.16376063E+00
  31   31   31     Rb   37  --   2.00315449E+02  3.45631726E+01  8.10206746E-02  8.16408403E+00
  32   32   32     Rb   37  --   2.00954997E+02  3.45159145E+01 -1.24066935E-01  8.16395157E+00
  33   33   33     Rb   37  --   2.01791718E+02  3.45024454E+01 -1.68758186E-02  8.16230589E+00
  34   34   34     Rb   37  --   2.00661696E+02  4.41521486E+01  2.24685086E+00  8.16461979E+00
  35   35   35     Rb   37  --   2.00700613E+02  3.50608612E+01  2.80197109E+00  8.15984957E+00
  36   36   36     Rb   37  --   2.01633857E+02  3.46849842E+01 -3.40585101E-02  8.16241936E+00
------------------------------------------------------------------------------------------------
  Sum                            7.91146146E+03  1.28434459E+03 -5.19645438E-12  3.03999993E+02
```

critic2 took 9.9 s, reading the grids included, with 16 threads (Intel(R) Xeon(R) Processor @ 2.80GHz).

Then they were found with those settings in the hybrid HSE06.

```
       N       E                     dE             d eps       ncg     rms          rms(c)
DAV:   1    -0.160269226434E+03   -0.16027E+03   -0.44261E+00  1956   0.175E+01    0.192E+01
DAV:   2    -0.160378110212E+03   -0.10888E+00   -0.21190E+00  1612   0.903E+00    0.150E+01
DAV:   3    -0.160383121552E+03   -0.50113E-02   -0.32561E-01  2056   0.244E+00    0.112E+01
DAV:   4    -0.160379400458E+03    0.37211E-02   -0.57851E-02  1856   0.103E+00    0.770E+00
DAV:   5    -0.160376522343E+03    0.28781E-02   -0.12443E-02  1392   0.524E-01    0.545E+00
DAV:   6    -0.160374627359E+03    0.18950E-02   -0.25635E-03  1032   0.267E-01    0.400E+00
DAV:   7    -0.160373674141E+03    0.95322E-03   -0.15520E-03   840   0.204E-01    0.296E+00
DAV:   8    -0.160373171317E+03    0.50282E-03   -0.93384E-04   752   0.165E-01    0.221E+00
DAV:   9    -0.160372909555E+03    0.26176E-03   -0.80556E-04   740   0.153E-01    0.164E+00
DAV:  10    -0.160372772758E+03    0.13680E-03   -0.66662E-04   740   0.141E-01    0.121E+00
DAV:  11    -0.160372696191E+03    0.76567E-04   -0.53437E-04   740   0.125E-01    0.895E-01
DAV:  12    -0.160372646310E+03    0.49881E-04   -0.41576E-04   728   0.112E-01    0.656E-01
DAV:  13    -0.160372606707E+03    0.39604E-04   -0.32029E-04   728   0.982E-02    0.475E-01
DAV:  14    -0.160372570344E+03    0.36362E-04   -0.24710E-04   728   0.868E-02
   1 F= -.16037257E+03 E0= -.16037257E+03  d E =-.484425E-11
```

```
* Integrated atomic properties
# Integrable properties 1 to 4
# Id   cp   ncp   Name  Z   mult     Volume            Pop             Lap          electrons
  1    1    1      Cu   29  --   1.01995024E+02  2.84382505E+01  4.46608217E-01  1.06521619E+01
  2    2    2      Cu   29  --   8.82538264E+01  2.71958453E+01  3.58652071E-02  1.07080044E+01
  3    3    3      Cu   29  --   9.03591209E+01  2.78597954E+01 -6.24964231E-02  1.07515961E+01
  4    4    4      Cu   29  --   9.96861979E+01  2.92909309E+01  3.32318892E-01  1.06149279E+01
  5    5    5      Cu   29  --   9.52237984E+01  2.76140089E+01  6.02585989E-02  1.07766082E+01
  6    6    6      Cu   29  --   9.03890727E+01  2.79172740E+01  2.97475181E-02  1.07403432E+01
  7    7    7      Cu   29  --   1.04790326E+02  2.75580834E+01  6.80717184E-01  1.07496312E+01
  8    8    8      Cu   29  --   8.33737520E+01  2.73590916E+01 -3.60023036E-03  1.07771863E+01
  9    9    9      Se   34  --   1.95764703E+02  3.30932785E+01 -4.16297253E-02  6.60437496E+00
  10   10   10     Se   34  --   1.84009147E+02  3.31731225E+01 -2.27908463E-01  6.57321704E+00
  11   11   11     Se   34  --   2.06796742E+02  3.29472786E+01 -5.17949436E-02  6.59916449E+00
  12   12   12     Se   34  --   2.07931332E+02  3.32084717E+01  8.51757348E-02  6.65515792E+00
  13   13   13     Br   35  --   3.33717024E+02  3.45115226E+01 -4.34080657E-02  7.83478003E+00
  14   14   14     Br   35  --   3.34546792E+02  3.66713684E+01  1.92269467E-01  7.83401499E+00
  15   15   15     Br   35  --   3.02922681E+02  5.13643985E+01 -3.61532688E+00  7.73902939E+00
  16   16   16     Br   35  --   3.33305649E+02  3.41755769E+01  4.16294973E-01  7.83492159E+00
  17   17   17     Br   35  --   3.34840654E+02  3.43455573E+01 -1.82806439E+00  7.83394552E+00
  18   18   18     Br   35  --   3.01615533E+02  3.44070219E+01 -1.05838597E+01  7.73910916E+00
  19   19   19     Br   35  --   3.35374069E+02  3.49424335E+01 -1.65217875E-01  7.83514046E+00
  20   20   20     Br   35  --   3.34827789E+02  3.55243346E+01 -1.02051875E+00  7.83389854E+00
  21   21   21     Br   35  --   3.35556106E+02  3.44219968E+01 -8.14271681E-02  7.83709454E+00
  22   22   22     Br   35  --   3.35246819E+02  3.43196281E+01 -1.25351525E-03  7.83530867E+00
  23   23   23     Br   35  --   3.34295116E+02  3.44112734E+01  2.20249957E-03  7.83397709E+00
  24   24   24     Br   35  --   3.35602090E+02  3.42951770E+01 -5.93657533E-01  7.83609370E+00
  25   25   25     Rb   37  --   2.01199366E+02  3.44669751E+01  1.98899589E-02  8.16330968E+00
  26   26   26     Rb   37  --   2.00717395E+02  3.44458504E+01 -2.45313908E-02  8.16414273E+00
  27   27   27     Rb   37  --   1.99828701E+02  3.45612875E+01  6.20236960E-03  8.16629389E+00
  28   28   28     Rb   37  --   2.00933245E+02  3.80830605E+01  7.76205657E-01  8.16331836E+00
  29   29   29     Rb   37  --   1.99527142E+02  3.47440032E+01 -3.92365915E-02  8.16637638E+00
  30   30   30     Rb   37  --   2.01141127E+02  1.01509496E+02  1.04122466E+01  8.16571938E+00
  31   31   31     Rb   37  --   2.00555389E+02  3.45647921E+01  8.47508827E-02  8.16441834E+00
  32   32   32     Rb   37  --   2.01169008E+02  3.45177150E+01 -1.38741479E-01  8.16328192E+00
  33   33   33     Rb   37  --   2.02093590E+02  3.45037835E+01 -1.73932331E-02  8.16360203E+00
  34   34   34     Rb   37  --   2.00849401E+02  4.41541090E+01  2.24324177E+00  8.16341272E+00
  35   35   35     Rb   37  --   2.01099645E+02  3.50621675E+01  2.72749013E+00  8.16298796E+00
  36   36   36     Rb   37  --   2.01924088E+02  3.46862902E+01 -1.14193397E-02  8.16344250E+00
------------------------------------------------------------------------------------------------
  Sum                            7.91146146E+03  1.28434525E+03  1.03282747E-11  3.03999993E+02
```

The error bar is the root of the sum of the squares of the two changes in each element's mean. It covers the settings and the choice between these two functionals, and not the choice of how to divide space.

| Element | First run (e) | Lighter settings (e) | HSE06 (e) | ± |
| --- | --- | --- | --- | --- |
| Rb | +0.834 | +0.837 | +0.836 | 0.002 |
| Cu | +0.280 | +0.282 | +0.279 | 0.004 |
| Se | -0.610 | -0.613 | -0.608 | 0.006 |
| Br | -0.818 | -0.820 | -0.819 | 0.003 |

Hirshfeld's rule divides space otherwise. It shares the density at each point among the atoms in proportion to their free, neutral densities, and usually gives smaller charges. Here it was applied to the smooth valence density of the first run.

```
* Integrated atomic properties
# Integrable properties 1 to 4
# Id   cp   ncp   Name  Z   mult     Volume            Pop             Lap          electrons
  1    1    1      Cu   29  --   1.20109241E+02  2.78297145E+01 -2.88834624E-01  1.08732545E+01
  2    2    2      Cu   29  --   9.90321726E+01  3.22148613E+01 -3.42690221E-01  1.09051510E+01
  3    3    3      Cu   29  --   9.91747206E+01  2.89468214E+01 -3.12120261E-01  1.09188619E+01
  4    4    4      Cu   29  --   1.18521911E+02  2.86148246E+01 -2.64413112E-01  1.08571443E+01
  5    5    5      Cu   29  --   1.03424126E+02  2.74869180E+01 -3.29569391E-01  1.09213118E+01
  6    6    6      Cu   29  --   9.83155479E+01  2.80417711E+01 -3.14154314E-01  1.09101991E+01
  7    7    7      Cu   29  --   1.12525413E+02  2.75987499E+01 -3.28184092E-01  1.09088851E+01
  8    8    8      Cu   29  --   9.06450188E+01  2.76506168E+01 -2.56390539E-01  1.09276553E+01
  9    9    9      Se   34  --   1.63845842E+02  3.37754693E+01  3.95096996E-01  6.20278849E+00
  10   10   10     Se   34  --   1.57484559E+02  3.27562046E+01  4.68624110E-01  6.16185633E+00
  11   11   11     Se   34  --   1.71590242E+02  3.36829555E+01  3.32749815E-01  6.18371845E+00
  12   12   12     Se   34  --   1.70570118E+02  3.25802634E+01  2.92075201E-01  6.21056280E+00
  13   13   13     Br   35  --   2.24480715E+02  3.39192208E+01 -1.22530711E+00  7.27379806E+00
  14   14   14     Br   35  --   2.24664275E+02  3.60151507E+01 -1.22828407E+00  7.27342039E+00
  15   15   15     Br   35  --   2.16237340E+02  3.47839053E+01 -9.40262321E-01  7.23560440E+00
  16   16   16     Br   35  --   2.24339836E+02  3.47259699E+01 -1.22575261E+00  7.27378302E+00
  17   17   17     Br   35  --   2.24815574E+02  3.43095652E+01 -1.22751618E+00  7.27352697E+00
  18   18   18     Br   35  --   2.16422217E+02  3.39471430E+01 -9.35598918E-01  7.23693150E+00
  19   19   19     Br   35  --   2.25050948E+02  3.46509328E+01 -1.22756663E+00  7.27376460E+00
  20   20   20     Br   35  --   2.24790614E+02  3.66805629E+01 -1.22893879E+00  7.27347442E+00
  21   21   21     Br   35  --   2.26621234E+02  4.22647837E+01 -1.21636513E+00  7.27993334E+00
  22   22   22     Br   35  --   2.25041022E+02  3.36947463E+01 -1.22704426E+00  7.27379460E+00
  23   23   23     Br   35  --   2.24552506E+02  3.39263806E+01 -1.22719214E+00  7.27331511E+00
  24   24   24     Br   35  --   2.26291160E+02  3.36744209E+01 -1.21308228E+00  7.27887842E+00
  25   25   25     Rb   37  --   3.11262646E+02  3.51501263E+01  1.22635745E+00  8.72591723E+00
  26   26   26     Rb   37  --   3.10828996E+02  3.58083677E+01  1.22880298E+00  8.72728604E+00
  27   27   27     Rb   37  --   3.12402364E+02  3.53315183E+01  1.27195611E+00  8.73969776E+00
  28   28   28     Rb   37  --   3.11066712E+02  3.51608231E+01  1.22818641E+00  8.72654764E+00
  29   29   29     Rb   37  --   3.12510074E+02  3.51569784E+01  1.26961861E+00  8.74028936E+00
  30   30   30     Rb   37  --   3.02940701E+02  3.55254066E+01  1.35568876E+00  8.75513519E+00
  31   31   31     Rb   37  --   3.10522016E+02  3.53461212E+01  1.22889290E+00  8.72757244E+00
  32   32   32     Rb   37  --   3.11330711E+02  3.55779736E+01  1.22754422E+00  8.72602473E+00
  33   33   33     Rb   37  --   3.12037421E+02  3.78696367E+01  1.22805697E+00  8.72527639E+00
  34   34   34     Rb   37  --   3.10945871E+02  3.52953816E+01  1.22810587E+00  8.72671665E+00
  35   35   35     Rb   37  --   3.05085315E+02  3.55922280E+01  1.35111211E+00  8.75254860E+00
  36   36   36     Rb   37  --   3.11982282E+02  3.54124819E+01  1.22639850E+00  8.72537772E+00
------------------------------------------------------------------------------------------------
  Sum                            7.91146146E+03  1.21099900E+03  3.26186633E-10  3.04000004E+02
```

critic2 took 28.4 s, reading the grids included, with 16 threads (AMD EPYC).

| Element | Valence | Mean N | Hirshfeld charge (e) | Bader charge (e) |
| --- | --- | --- | --- | --- |
| Rb | 9 | 8.733 | +0.267 | +0.834 |
| Cu | 11 | 10.903 | +0.097 | +0.280 |
| Se | 6 | 6.190 | -0.190 | -0.610 |
| Br | 7 | 7.268 | -0.268 | -0.818 |

The nominal charges are oxidation states that were assumed with the composition, and not calculated, so they need not be this structure's. Against them the mean Bader charges are Rb +0.83 for +1 (83%), Cu +0.28 for +1 (28%), Se -0.61 for -2 (30%) and Br -0.82 for -1 (82%).

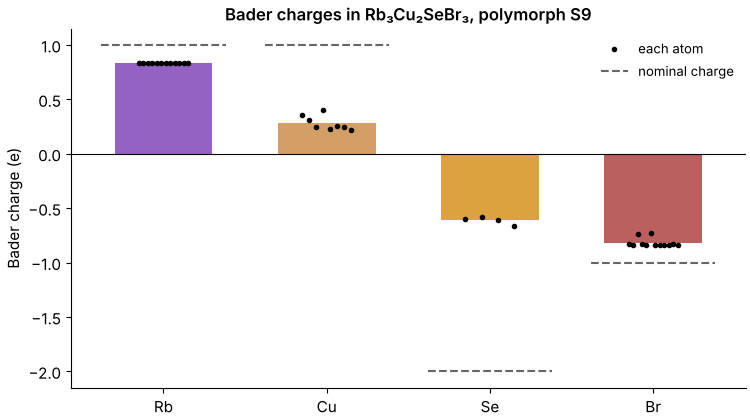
The Bader charge of each atom (dots) and each element's mean (bars), with the assumed nominal charges (dashed).

Neighbours are pairs with no third atom in the sphere that they span, and within 1.2 times either atom's nearest distance, with each distance scaled by the two covalent radii. A contact with under a fifth of the density of the densest one between the same elements is left out, as is one whose line dips twice. Along each pair's straight line the density of all electrons was interpolated, and its least value found. That lies close to the bond critical point of an unbent bond. It is low where closed shells touch, and higher where electrons are shared. Its place divides the distance into two radii.

| Pair | Distance (Å) | In the cell | Least density (e/Å³) | First radius (Å) | Second radius (Å) |
| --- | --- | --- | --- | --- | --- |
| Cu5–Se3 | 2.331 | 1 | 0.515 | 1.07 | 1.26 |
| Cu6–Se2 | 2.335 | 1 | 0.514 | 1.07 | 1.26 |
| Cu3–Se4 | 2.336 | 1 | 0.506 | 1.07 | 1.26 |
| Cu5–Se1 | 2.339 | 1 | 0.508 | 1.08 | 1.26 |
| Cu3–Se1 | 2.340 | 1 | 0.504 | 1.08 | 1.26 |
| Cu6–Se3 | 2.344 | 1 | 0.501 | 1.08 | 1.27 |
| Cu7–Se4 | 2.346 | 1 | 0.507 | 1.08 | 1.27 |
| Cu8–Se3 | 2.358 | 1 | 0.492 | 1.08 | 1.27 |
| Cu4–Se4 | 2.367 | 1 | 0.489 | 1.07 | 1.30 |
| Cu1–Se1 | 2.377 | 1 | 0.472 | 1.07 | 1.31 |
| Cu7–Se2 | 2.379 | 1 | 0.475 | 1.07 | 1.31 |
| Cu1–Se3 | 2.380 | 1 | 0.471 | 1.09 | 1.29 |
| Cu4–Se2 | 2.388 | 1 | 0.462 | 1.07 | 1.31 |
| Cu2–Se1 | 2.407 | 1 | 0.451 | 1.08 | 1.32 |
| Cu2–Se4 | 2.423 | 1 | 0.428 | 1.09 | 1.33 |
| Cu8–Se2 | 2.425 | 1 | 0.429 | 1.12 | 1.31 |
| Cu2–Se2 | 2.550 | 1 | 0.338 | 1.15 | 1.40 |
| Cu1–Br3 | 2.501 | 1 | 0.351 | 1.10 | 1.40 |
| Cu4–Br6 | 2.508 | 1 | 0.345 | 1.10 | 1.40 |
| Cu1–Cu6 | 2.482 | 1 | 0.302 | 1.27 | 1.22 |
| Cu7–Cu8 | 2.491 | 1 | 0.293 | 1.25 | 1.25 |
| Cu3–Cu7 | 2.498 | 1 | 0.291 | 1.25 | 1.25 |
| Cu2–Cu8 | 2.516 | 1 | 0.279 | 1.26 | 1.26 |
| Cu3–Cu8 | 2.517 | 1 | 0.272 | 1.26 | 1.26 |
| Cu1–Cu5 | 2.541 | 1 | 0.272 | 1.27 | 1.27 |
| Cu3–Cu5 | 2.548 | 1 | 0.272 | 1.27 | 1.27 |
| Cu6–Cu8 | 2.566 | 1 | 0.259 | 1.28 | 1.28 |
| Cu5–Cu7 | 2.568 | 1 | 0.251 | 1.28 | 1.28 |
| Cu3–Cu4 | 2.574 | 1 | 0.266 | 1.29 | 1.29 |
| Cu4–Cu8 | 2.593 | 1 | 0.256 | 1.30 | 1.30 |
| Cu2–Cu3 | 2.605 | 1 | 0.246 | 1.30 | 1.30 |
| Cu2–Cu3 | 2.612 | 1 | 0.234 | 1.31 | 1.31 |
| Cu5–Cu8 | 2.612 | 1 | 0.248 | 1.31 | 1.31 |
| Cu6–Cu8 | 2.622 | 1 | 0.237 | 1.31 | 1.31 |
| Cu1–Cu5 | 2.632 | 1 | 0.230 | 1.32 | 1.32 |
| Cu5–Cu6 | 2.663 | 1 | 0.215 | 1.33 | 1.33 |
| Cu2–Cu4 | 2.666 | 1 | 0.217 | 1.33 | 1.33 |
| Cu2–Cu6 | 2.670 | 1 | 0.214 | 1.33 | 1.33 |
| Cu6–Cu7 | 2.686 | 1 | 0.200 | 1.34 | 1.34 |
| Rb3–Br3 | 3.302 | 1 | 0.093 | 1.58 | 1.72 |
| Rb5–Br6 | 3.318 | 1 | 0.090 | 1.59 | 1.73 |
| Rb11–Br9 | 3.350 | 1 | 0.086 | 1.61 | 1.74 |
| Rb6–Br12 | 3.355 | 1 | 0.085 | 1.61 | 1.74 |
| Rb3–Br4 | 3.370 | 1 | 0.083 | 1.62 | 1.75 |
| Rb9–Br9 | 3.374 | 1 | 0.082 | 1.62 | 1.75 |
| Rb5–Br1 | 3.376 | 1 | 0.082 | 1.62 | 1.76 |
| Rb7–Br4 | 3.377 | 1 | 0.081 | 1.62 | 1.76 |
| Rb12–Br12 | 3.389 | 1 | 0.079 | 1.63 | 1.76 |
| Rb2–Br1 | 3.391 | 1 | 0.079 | 1.63 | 1.76 |
| Rb12–Br7 | 3.394 | 1 | 0.079 | 1.60 | 1.80 |
| Rb9–Br10 | 3.395 | 1 | 0.079 | 1.63 | 1.77 |
| Rb1–Br10 | 3.397 | 1 | 0.078 | 1.63 | 1.77 |
| Rb7–Br11 | 3.398 | 1 | 0.078 | 1.63 | 1.77 |
| Rb2–Br2 | 3.399 | 1 | 0.078 | 1.63 | 1.77 |
| Rb10–Br11 | 3.399 | 1 | 0.078 | 1.63 | 1.77 |
| Rb8–Br8 | 3.406 | 1 | 0.077 | 1.60 | 1.81 |
| Rb5–Br6 | 3.407 | 1 | 0.075 | 1.64 | 1.77 |
| Rb6–Br6 | 3.407 | 1 | 0.076 | 1.60 | 1.81 |
| Rb8–Br7 | 3.407 | 1 | 0.077 | 1.60 | 1.81 |
| Rb4–Br5 | 3.408 | 1 | 0.077 | 1.60 | 1.81 |
| Rb1–Br5 | 3.409 | 1 | 0.077 | 1.60 | 1.81 |
| Rb4–Br2 | 3.409 | 1 | 0.076 | 1.60 | 1.81 |
| Rb4–Br5 | 3.412 | 1 | 0.076 | 1.60 | 1.81 |
| Rb4–Br8 | 3.413 | 2 | 0.076 | 1.60 | 1.81 |
| Rb8–Br8 | 3.413 | 1 | 0.076 | 1.60 | 1.81 |
| Rb8–Br2 | 3.413 | 2 | 0.076 | 1.60 | 1.81 |
| Rb10–Br5 | 3.413 | 1 | 0.076 | 1.60 | 1.81 |
| Rb1–Br11 | 3.414 | 2 | 0.076 | 1.60 | 1.81 |
| Rb2–Br2 | 3.414 | 1 | 0.076 | 1.60 | 1.81 |
| Rb2–Br7 | 3.414 | 1 | 0.076 | 1.60 | 1.81 |
| Rb10–Br5 | 3.414 | 1 | 0.076 | 1.60 | 1.81 |
| Rb10–Br11 | 3.414 | 1 | 0.076 | 1.60 | 1.81 |
| Rb10–Br8 | 3.414 | 1 | 0.076 | 1.60 | 1.81 |
| Rb2–Br7 | 3.415 | 1 | 0.076 | 1.61 | 1.81 |
| Rb7–Br10 | 3.415 | 2 | 0.076 | 1.61 | 1.81 |
| Rb3–Br3 | 3.416 | 1 | 0.073 | 1.64 | 1.78 |
| Rb10–Br8 | 3.416 | 1 | 0.075 | 1.61 | 1.81 |
| Rb12–Br1 | 3.416 | 2 | 0.075 | 1.61 | 1.81 |
| Rb4–Br2 | 3.418 | 1 | 0.075 | 1.61 | 1.81 |
| Rb9–Br4 | 3.418 | 1 | 0.075 | 1.61 | 1.81 |
| Rb9–Br4 | 3.419 | 1 | 0.075 | 1.61 | 1.81 |
| Rb1–Br5 | 3.422 | 1 | 0.074 | 1.61 | 1.81 |
| Rb5–Br12 | 3.422 | 2 | 0.075 | 1.61 | 1.81 |
| Rb7–Br11 | 3.423 | 1 | 0.074 | 1.61 | 1.81 |
| Rb3–Br9 | 3.426 | 1 | 0.074 | 1.61 | 1.82 |
| Rb1–Br10 | 3.429 | 1 | 0.074 | 1.61 | 1.82 |
| Rb3–Br9 | 3.429 | 1 | 0.074 | 1.61 | 1.82 |
| Rb7–Br4 | 3.429 | 1 | 0.074 | 1.61 | 1.82 |
| Rb2–Br1 | 3.430 | 1 | 0.074 | 1.61 | 1.82 |
| Rb5–Br1 | 3.431 | 1 | 0.073 | 1.61 | 1.82 |
| Rb8–Br7 | 3.432 | 1 | 0.073 | 1.61 | 1.82 |
| Rb12–Br7 | 3.432 | 1 | 0.073 | 1.61 | 1.82 |
| Rb11–Br3 | 3.441 | 1 | 0.071 | 1.62 | 1.82 |
| Rb3–Br4 | 3.443 | 1 | 0.071 | 1.62 | 1.82 |
| Rb9–Br10 | 3.443 | 1 | 0.071 | 1.62 | 1.82 |
| Rb6–Br6 | 3.468 | 1 | 0.068 | 1.63 | 1.84 |
| Rb12–Br12 | 3.468 | 1 | 0.069 | 1.63 | 1.84 |
| Rb6–Br12 | 3.469 | 1 | 0.068 | 1.63 | 1.84 |
| Rb11–Br3 | 3.469 | 1 | 0.068 | 1.63 | 1.84 |
| Rb9–Br9 | 3.473 | 1 | 0.068 | 1.63 | 1.84 |
| Rb11–Br9 | 3.510 | 1 | 0.062 | 1.65 | 1.86 |
| Rb11–Se3 | 3.424 | 1 | 0.072 | 1.64 | 1.78 |
| Rb11–Se1 | 3.496 | 1 | 0.066 | 1.64 | 1.85 |
| Rb6–Se4 | 3.545 | 1 | 0.063 | 1.67 | 1.88 |
| Rb6–Se2 | 3.555 | 1 | 0.057 | 1.71 | 1.85 |
| Rb11–Se3 | 3.669 | 1 | 0.045 | 1.72 | 1.94 |
| Rb6–Se4 | 3.809 | 1 | 0.035 | 1.79 | 2.02 |
| Rb6–Cu7 | 3.589 | 1 | 0.047 | 1.76 | 1.83 |
| Rb6–Cu4 | 3.870 | 1 | 0.034 | 1.86 | 2.01 |
| Rb11–Cu1 | 4.039 | 1 | 0.032 | 1.90 | 2.14 |

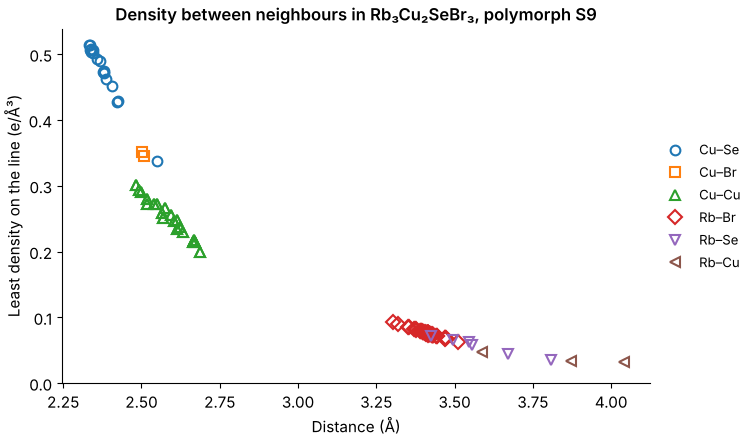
The least electron density on the straight line between each pair of neighbours, against their distance.

This is the density in e/Å³ along the densest contact of each pair of elements, against the share of the way from the first atom to the second.

| Share | Cu–Se, 2.33 Å | Cu–Br, 2.50 Å | Cu–Cu, 2.48 Å | Rb–Br, 3.30 Å | Rb–Se, 3.42 Å | Rb–Cu, 3.59 Å |
| --- | --- | --- | --- | --- | --- | --- |
| 0.15 | 26.9 | 22.6 | 22.8 | 5.04 | 4.43 | 3.82 |
| 0.20 | 10.5 | 8.02 | 8.25 | 2.32 | 2.14 | 1.9 |
| 0.25 | 3.93 | 2.85 | 3.02 | 1.28 | 1.14 | 0.958 |
| 0.30 | 1.64 | 1.16 | 1.28 | 0.641 | 0.549 | 0.438 |
| 0.35 | 0.857 | 0.583 | 0.665 | 0.307 | 0.255 | 0.194 |
| 0.40 | 0.591 | 0.39 | 0.426 | 0.156 | 0.125 | 0.0919 |
| 0.45 | 0.516 | 0.351 | 0.329 | 0.0996 | 0.078 | 0.0543 |
| 0.50 | 0.54 | 0.398 | 0.302 | 0.0977 | 0.0754 | 0.0473 |
| 0.55 | 0.626 | 0.507 | 0.319 | 0.137 | 0.105 | 0.0565 |
| 0.60 | 0.767 | 0.692 | 0.406 | 0.224 | 0.172 | 0.0813 |
| 0.65 | 0.981 | 0.961 | 0.636 | 0.382 | 0.293 | 0.132 |
| 0.70 | 1.39 | 1.35 | 1.24 | 0.653 | 0.499 | 0.235 |
| 0.75 | 2.66 | 2.12 | 2.99 | 1.08 | 0.837 | 0.52 |
| 0.80 | 7.9 | 5.12 | 8.29 | 1.84 | 1.52 | 1.5 |
| 0.85 | 29.5 | 20.9 | 23 | 5.39 | 4.92 | 5.88 |

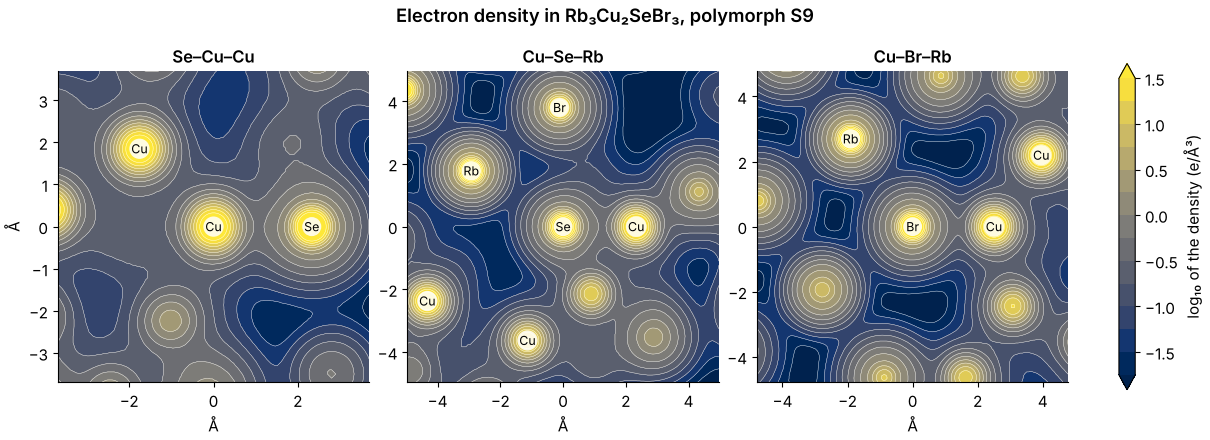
The density of all electrons in planes through Se–Cu–Cu, Cu–Se–Rb and Cu–Br–Rb, with contours a quarter of a decade apart. Atoms within 0.35 Å of a plane are labelled.

The electron localisation function, ELF, is near 1 where electrons pair, 0.5 in a uniform gas, and near 0 between closed shells. It was found from the smooth valence orbitals on a grid of 28×42×224 points, so it is only qualitative near a nucleus, and means nothing inside the cores. These are its values along the same lines.

| Share | Cu–Se | Cu–Br | Cu–Cu | Rb–Br | Rb–Se | Rb–Cu |
| --- | --- | --- | --- | --- | --- | --- |
| 0.25 | 0.12 | 0.14 | 0.18 | 0.89 | 0.89 | 0.88 |
| 0.30 | 0.17 | 0.16 | 0.23 | 0.83 | 0.82 | 0.79 |
| 0.35 | 0.18 | 0.13 | 0.22 | 0.60 | 0.58 | 0.50 |
| 0.40 | 0.20 | 0.12 | 0.21 | 0.20 | 0.18 | 0.14 |
| 0.45 | 0.34 | 0.23 | 0.24 | 0.05 | 0.04 | 0.03 |
| 0.50 | 0.56 | 0.46 | 0.25 | 0.07 | 0.06 | 0.03 |
| 0.55 | 0.71 | 0.69 | 0.21 | 0.33 | 0.29 | 0.08 |
| 0.60 | 0.79 | 0.82 | 0.17 | 0.69 | 0.68 | 0.15 |
| 0.65 | 0.81 | 0.86 | 0.19 | 0.83 | 0.83 | 0.19 |
| 0.70 | 0.79 | 0.86 | 0.21 | 0.88 | 0.89 | 0.19 |
| 0.75 | 0.73 | 0.83 | 0.17 | 0.89 | 0.90 | 0.21 |

| Pair | Mean ELF where the density is least |
| --- | --- |
| Cu–Se | 0.35 |
| Cu–Br | 0.20 |
| Cu–Cu | 0.21 |
| Rb–Br | 0.04 |
| Rb–Se | 0.03 |
| Rb–Cu | 0.02 |

Its maxima above 0.6 that lie over 0.45 Å from every nucleus mark bonding pairs, lone pairs, or the closed outer shell of an anion or a cation. One this close to a heavy atom can lie inside its core. In a void with almost no density the function is unreliable. Those over 0.5 Å beyond the nearest atom's covalent radius aren't listed. This is the highest beside each site.

| Nearest site | ELF | Fractional position | Distance (Å) | Next nearest | Its distance (Å) |
| --- | --- | --- | --- | --- | --- |
| Se1 | 0.93 | 0.179 0.167 0.138 | 0.96 | Rb11 | 2.60 |
| Se2 | 0.92 | 0.321 0.762 0.004 | 0.85 | Cu4 | 2.69 |
| Se3 | 0.92 | 0.750 0.881 0.152 | 0.84 | Rb11 | 2.80 |
| Se4 | 0.91 | 0.464 0.333 0.000 | 0.89 | Cu2 | 2.73 |
| Rb11 | 0.90 | 0.321 0.905 0.214 | 0.76 | Br3 | 2.99 |
| Rb6 | 0.90 | 0.036 0.429 0.929 | 0.78 | Br12 | 2.98 |
| Rb3 | 0.90 | 0.750 0.476 0.268 | 0.77 | Br3 | 2.78 |
| Rb9 | 0.90 | 0.536 0.976 0.335 | 0.77 | Br9 | 2.90 |
| Rb12 | 0.90 | 0.857 0.548 0.812 | 0.76 | Br12 | 2.95 |
| Rb2 | 0.90 | 0.464 0.929 0.759 | 0.76 | Br1 | 2.99 |
| Rb10 | 0.90 | 0.964 0.548 0.522 | 0.76 | Br11 | 2.92 |
| Rb7 | 0.90 | 0.786 0.548 0.406 | 0.76 | Br11 | 2.99 |
| Rb5 | 0.90 | 0.464 0.071 0.862 | 0.77 | Br12 | 2.96 |
| Rb4 | 0.90 | 0.571 0.929 0.607 | 0.75 | Br2 | 3.01 |
| Rb8 | 0.90 | 0.821 0.548 0.674 | 0.77 | Br8 | 2.99 |
| Br6 | 0.90 | 0.821 0.048 0.933 | 0.85 | Rb5 | 2.63 |
| Rb1 | 0.90 | 0.393 0.952 0.451 | 0.77 | Br10 | 2.91 |
| Br3 | 0.89 | 0.571 0.500 0.214 | 0.83 | Rb3 | 2.54 |
| Br9 | 0.88 | 0.679 0.976 0.272 | 0.83 | Rb9 | 2.72 |
| Br12 | 0.88 | 0.679 0.476 0.871 | 0.83 | Rb12 | 2.67 |
| Br4 | 0.88 | 0.571 0.476 0.348 | 0.85 | Rb7 | 2.58 |
| Br1 | 0.88 | 0.786 0.000 0.808 | 0.85 | Rb2 | 2.83 |
| Br7 | 0.88 | 0.643 0.476 0.737 | 0.83 | Rb8 | 2.73 |
| Br10 | 0.88 | 0.714 0.976 0.402 | 0.85 | Rb9 | 2.87 |
| Br2 | 0.88 | 0.786 0.976 0.665 | 0.84 | Rb4 | 2.66 |
| Br8 | 0.88 | 0.607 0.500 0.598 | 0.83 | Rb10 | 2.67 |
| Br5 | 0.88 | 0.750 0.976 0.536 | 0.84 | Rb1 | 2.81 |
| Br11 | 0.88 | 0.571 0.500 0.460 | 0.83 | Rb7 | 2.63 |

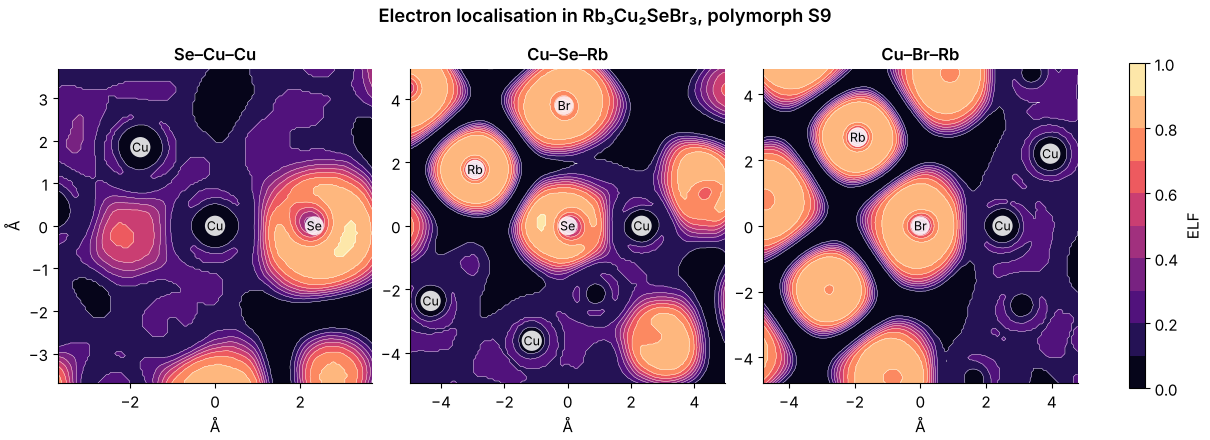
The electron localisation function of the valence electrons in planes through Se–Cu–Cu, Cu–Se–Rb and Cu–Br–Rb. Atoms within 0.35 Å of a plane are labelled, and values inside their cores mean nothing. Any specks or ragged edges where the density is low are numerical noise.

VASP averages an electron's electrostatic energy in the smooth density over a small sphere round each nucleus. Between atoms of one element, a lower energy tends to bind the core electrons more tightly. It isn't a core level, which also feels exchange and correlation, and the true shape of the atom's own shells inside its sphere. So calculated core levels can split by more or less. These are VASP's values in eV, with the atoms in order of atomic number.

```
 average (electrostatic) potential at core
       1 -62.9687       2 -63.1320       3 -63.3068       4 -63.1234       5 -63.2958
       6 -63.4129       7 -63.1277       8 -63.5385       9 -61.1893      10 -61.7252
      11 -61.3673      12 -61.2241      13 -68.6043      14 -68.5806      15 -68.6394
      16 -68.5029      17 -68.5505      18 -68.7853      19 -68.5886      20 -68.5663
      21 -68.4651      22 -68.5139      23 -68.5388      24 -68.6122      25 -59.7297
      26 -59.7735      27 -59.6375      28 -59.7532      29 -59.7592      30 -59.9624
      31 -59.6982      32 -59.7724      33 -59.7107      34 -59.7375      35 -59.7938
      36 -59.8127
```

| Site | Energy at the core (eV) | Below the element's mean (eV) | Madelung potential of the Bader charges (V) | Of the nominal charges (V) |
| --- | --- | --- | --- | --- |
| Rb1 | -59.730 | -0.03 | -6.27 | -8.64 |
| Rb2 | -59.773 | +0.01 | -6.22 | -8.77 |
| Rb3 | -59.638 | -0.12 | -6.37 | -8.60 |
| Rb4 | -59.753 | -0.01 | -6.24 | -8.70 |
| Rb5 | -59.759 | 0.00 | -6.24 | -8.92 |
| Rb6 | -59.962 | +0.20 | -5.84 | -8.11 |
| Rb7 | -59.698 | -0.06 | -6.30 | -8.64 |
| Rb8 | -59.772 | +0.01 | -6.22 | -8.73 |
| Rb9 | -59.711 | -0.05 | -6.30 | -8.58 |
| Rb10 | -59.737 | -0.02 | -6.26 | -8.68 |
| Rb11 | -59.794 | +0.03 | -6.16 | -8.41 |
| Rb12 | -59.813 | +0.05 | -6.18 | -8.77 |
| Cu1 | -62.969 | -0.27 | -3.40 | -4.35 |
| Cu2 | -63.132 | -0.11 | -1.70 | -0.52 |
| Cu3 | -63.307 | +0.07 | -0.77 | +1.38 |
| Cu4 | -63.123 | -0.11 | -3.60 | -5.23 |
| Cu5 | -63.296 | +0.06 | -0.84 | +0.88 |
| Cu6 | -63.413 | +0.17 | -0.69 | +2.08 |
| Cu7 | -63.128 | -0.11 | -1.16 | -0.63 |
| Cu8 | -63.538 | +0.30 | -0.18 | +2.67 |
| Se1 | -61.189 | -0.19 | +5.54 | +22.74 |
| Se2 | -61.725 | +0.35 | +5.75 | +23.28 |
| Se3 | -61.367 | -0.01 | +5.59 | +21.79 |
| Se4 | -61.224 | -0.15 | +6.07 | +21.24 |
| Br1 | -68.604 | +0.03 | +6.10 | +5.95 |
| Br2 | -68.581 | 0.00 | +6.08 | +6.02 |
| Br3 | -68.639 | +0.06 | +4.97 | +7.14 |
| Br4 | -68.503 | -0.08 | +5.99 | +6.15 |
| Br5 | -68.550 | -0.03 | +6.05 | +6.07 |
| Br6 | -68.785 | +0.21 | +5.10 | +6.45 |
| Br7 | -68.589 | +0.01 | +6.09 | +5.97 |
| Br8 | -68.566 | -0.01 | +6.07 | +6.04 |
| Br9 | -68.465 | -0.11 | +5.93 | +6.10 |
| Br10 | -68.514 | -0.07 | +6.00 | +6.10 |
| Br11 | -68.539 | -0.04 | +6.04 | +6.10 |
| Br12 | -68.612 | +0.03 | +6.10 | +5.93 |

The Madelung potentials are Ewald sums over point charges at the other nuclei. A higher one binds electrons more tightly, but it leaves out the atom's own charge and the shapes of its neighbours, so it need not follow small shifts. Their energy, E = ½ Σ qV, is -1.92 eV per atom with the Bader charges and -4.99 with the nominal ones.

## Thermal expansion and heat capacity of polymorph S9

The phonons here are calculated in the learned interatomic potential that was used for the structure search.

A harmonic crystal doesn't expand. A real one does because its frequencies change with strain, so that straining it can lower the phonons' free energy at the cost of some elastic energy. Two routes are taken. The first expands to first order about the static structure, which gives every direction. The second finds the least of the free energy over several volumes, which also gives the bulk modulus against temperature, but it keeps the static shape of the cell at each volume. Neither includes the change of frequency that the phonons' own amplitudes bring.

### Polymorph S9

The structure (P1, 36 atoms) was taken from DFT and relaxed again in the learned potential, since phonons need a structure at rest in the forces that are used. Its volume went from 32.566 to 32.605 Å³ per atom, a change of 0.1%, and the furthest that an atom moved within the cell was 0.138 Å. The conventional cell is then a = 4.809, b = 6.806 and c = 35.877 Å, with α = 90.3°, β = 91.5° and γ = 90.3°.

The force constants come from moving each of the 36 atoms of the primitive cell by ±0.02 Å along three axes, in a supercell of 1512 atoms whose shortest repeat is 38.5 Å. On a mesh of 16×12×2 wave vectors, which avoids Γ, the frequencies reach 9.02 THz and average 2.91 THz. The lowest is 0.08 THz, so none on this mesh is imaginary.

The mesh's modes are spread as follows, per atom of the crystal. Each mode is divided among the elements by their shares of its kinetic energy.

| Frequency (THz) | All | Cu | Se | Br | Rb |
| --- | --- | --- | --- | --- | --- |
| 0.00 to 0.30 | 0.0036 | 0.0010 | 0.0005 | 0.0011 | 0.0011 |
| 0.30 to 0.60 | 0.0346 | 0.0112 | 0.0046 | 0.0092 | 0.0095 |
| 0.60 to 0.90 | 0.0909 | 0.0202 | 0.0081 | 0.0308 | 0.0318 |
| 0.90 to 1.20 | 0.1801 | 0.0268 | 0.0107 | 0.0691 | 0.0736 |
| 1.20 to 1.50 | 0.2170 | 0.0261 | 0.0099 | 0.0848 | 0.0962 |
| 1.50 to 1.80 | 0.2585 | 0.0374 | 0.0124 | 0.0930 | 0.1157 |
| 1.80 to 2.11 | 0.2386 | 0.0317 | 0.0097 | 0.0803 | 0.1168 |
| 2.11 to 2.41 | 0.2679 | 0.0396 | 0.0119 | 0.1225 | 0.0938 |
| 2.41 to 2.71 | 0.3056 | 0.0416 | 0.0111 | 0.1407 | 0.1121 |
| 2.71 to 3.01 | 0.4711 | 0.0483 | 0.0145 | 0.2058 | 0.2024 |
| 3.01 to 3.31 | 0.2535 | 0.0357 | 0.0132 | 0.0989 | 0.1057 |
| 3.31 to 3.61 | 0.0945 | 0.0234 | 0.0107 | 0.0295 | 0.0309 |
| 3.61 to 3.91 | 0.0706 | 0.0351 | 0.0168 | 0.0106 | 0.0082 |
| 3.91 to 4.21 | 0.0385 | 0.0270 | 0.0071 | 0.0036 | 0.0009 |
| 4.21 to 4.51 | 0.0365 | 0.0270 | 0.0080 | 0.0012 | 0.0002 |
| 4.51 to 4.81 | 0.0706 | 0.0417 | 0.0131 | 0.0153 | 0.0005 |
| 4.81 to 5.11 | 0.0356 | 0.0162 | 0.0169 | 0.0023 | 0.0002 |
| 5.11 to 5.41 | 0.0454 | 0.0236 | 0.0211 | 0.0006 | 0.0001 |
| 5.41 to 5.71 | 0.0324 | 0.0075 | 0.0246 | 0.0002 | 0.0001 |
| 5.71 to 6.02 | 0.0315 | 0.0061 | 0.0253 | 0.0001 | 0.0001 |
| 6.02 to 6.32 | 0.0107 | 0.0045 | 0.0062 | 0.0000 | 0.0000 |
| 6.32 to 6.62 | 0.0304 | 0.0175 | 0.0128 | 0.0001 | 0.0000 |
| 6.62 to 6.92 | 0.0107 | 0.0064 | 0.0042 | 0.0000 | 0.0000 |
| 6.92 to 7.22 | 0.0168 | 0.0106 | 0.0061 | 0.0000 | 0.0000 |
| 7.22 to 7.52 | 0.0318 | 0.0194 | 0.0124 | 0.0001 | 0.0000 |
| 7.52 to 7.82 | 0.0116 | 0.0073 | 0.0042 | 0.0000 | 0.0000 |
| 7.82 to 8.12 | 0.0278 | 0.0179 | 0.0098 | 0.0000 | 0.0000 |
| 8.12 to 8.42 | 0.0278 | 0.0190 | 0.0087 | 0.0000 | 0.0000 |
| 8.42 to 8.72 | 0.0278 | 0.0187 | 0.0091 | 0.0000 | 0.0000 |
| 8.72 to 9.02 | 0.0278 | 0.0181 | 0.0096 | 0.0000 | 0.0000 |

#### Heat capacity and entropy

With x = hν/kT, a mode adds k·x²eˣ/(eˣ − 1)² to the heat capacity, k[x/(eˣ − 1) − ln(1 − e⁻ˣ)] to the entropy, and hν/2 + kT ln(1 − e⁻ˣ) to the free energy. These are averaged over the mesh, and given per atom. The mean square frequency is 11.53 THz², which corresponds to a Debye temperature of (h/k)·√(5⟨ν²⟩/3) = 210 K.

| T (K) | Free energy (meV) | Energy (meV) | Entropy (k) | Cv (k) | Cv (J/(g K)) |
| --- | --- | --- | --- | --- | --- |
| 0 | 18.06 | 18.06 | 0.0000 | 0.0000 | 0.0000 |
| 30 | 17.61 | 19.02 | 0.5426 | 1.0291 | 0.1097 |
| 40 | 16.99 | 20.09 | 0.8985 | 1.4474 | 0.1542 |
| 50 | 16.06 | 21.48 | 1.2571 | 1.7632 | 0.1879 |
| 75 | 12.45 | 25.86 | 2.0752 | 2.2488 | 0.2397 |
| 100 | 7.22 | 31.01 | 2.7607 | 2.5048 | 0.2669 |
| 125 | 0.63 | 36.58 | 3.3370 | 2.6531 | 0.2827 |
| 150 | −7.10 | 42.40 | 3.8295 | 2.7454 | 0.2926 |
| 200 | −25.41 | 54.48 | 4.6351 | 2.8478 | 0.3035 |
| 250 | −46.81 | 66.87 | 5.2767 | 2.8996 | 0.3090 |
| 300 | −70.72 | 79.43 | 5.8082 | 2.9290 | 0.3121 |
| 350 | −96.75 | 92.10 | 6.2612 | 2.9473 | 0.3141 |
| 400 | −124.59 | 104.82 | 6.6556 | 2.9593 | 0.3154 |
| 450 | −154.03 | 117.59 | 7.0047 | 2.9677 | 0.3163 |
| 500 | −184.90 | 130.39 | 7.3177 | 2.9737 | 0.3169 |
| 600 | −250.37 | 156.05 | 7.8606 | 2.9816 | 0.3177 |
| 700 | −320.14 | 181.77 | 8.3206 | 2.9864 | 0.3183 |
| 800 | −393.60 | 207.52 | 8.7196 | 2.9895 | 0.3186 |
| 900 | −470.28 | 233.29 | 9.0718 | 2.9917 | 0.3188 |
| 1000 | −549.84 | 259.08 | 9.3871 | 2.9932 | 0.3190 |

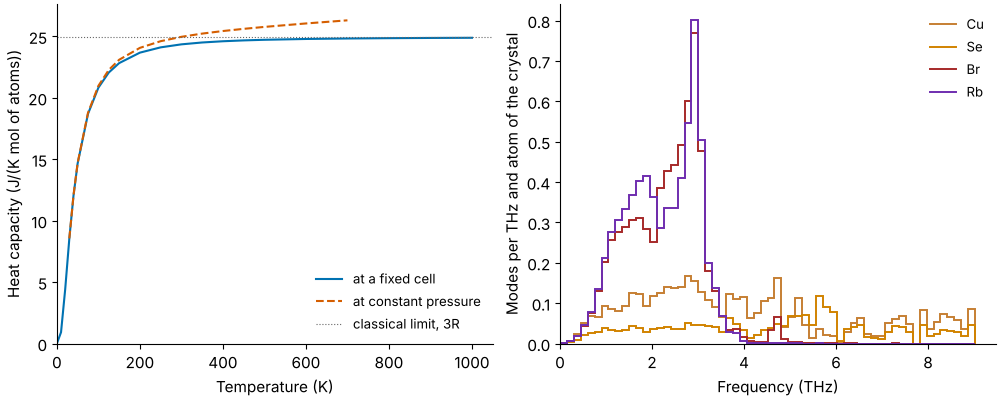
The lattice's heat capacity in S9 (left), and the density of the phonons from which it comes, divided among the elements by their shares of each mode's kinetic energy (right). The curve at constant pressure ends before the strain from warming passes 1.7% in the mean or 3% in one direction.

#### Stiffness

The cell was strained by ±0.6% in each of the six Voigt directions, with shears as engineering strains, and its atoms were relaxed each time. x, y and z are the Cartesian axes in which the conventional cell's unit vectors are a = (1.000, 0.000, 0.000), b = (−0.005, 1.000, 0.000), c = (−0.026, −0.005, 1.000). Stresses are in GPa, and positive in tension.

| Strain | xx | yy | zz | yz | xz | xy | Energy (meV/atom) | Largest shift (Å) |
| --- | --- | --- | --- | --- | --- | --- | --- | --- |
| +xx | 0.157 | 0.049 | 0.102 | 0.000 | −0.008 | 0.017 | 0.097 | 0.014 |
| −xx | −0.164 | −0.051 | −0.109 | −0.001 | 0.010 | −0.017 | 0.101 | 0.014 |
| +yy | 0.049 | 0.263 | 0.033 | 0.000 | −0.004 | 0.010 | 0.164 | 0.022 |
| −yy | −0.050 | −0.280 | −0.034 | 0.000 | 0.005 | −0.009 | 0.170 | 0.020 |
| +zz | 0.102 | 0.033 | 0.177 | 0.000 | −0.007 | 0.001 | 0.108 | 0.017 |
| −zz | −0.108 | −0.034 | −0.184 | 0.000 | 0.008 | −0.001 | 0.112 | 0.017 |
| +yz | 0.000 | 0.000 | 0.000 | 0.031 | 0.002 | 0.001 | 0.018 | 0.015 |
| −yz | 0.000 | 0.000 | 0.000 | −0.031 | 0.000 | 0.001 | 0.019 | 0.015 |
| +xz | −0.010 | −0.005 | −0.009 | 0.001 | 0.070 | −0.006 | 0.043 | 0.039 |
| −xz | 0.008 | 0.003 | 0.006 | −0.001 | −0.072 | 0.006 | 0.045 | 0.035 |
| +xy | 0.018 | 0.010 | 0.001 | 0.000 | −0.006 | 0.044 | 0.029 | 0.012 |
| −xy | −0.017 | −0.010 | −0.002 | 0.000 | 0.006 | −0.044 | 0.029 | 0.012 |

Each column of the stiffness is the difference between two such stresses over 0.012. So C₁₁ = (0.157 − (−0.164))/0.012 = 26.8 GPa. Making the matrix symmetric and giving it the relaxed structure's symmetry changes no entry by more than 0.1 GPa.

| C (GPa) | xx | yy | zz | yz | xz | xy |
| --- | --- | --- | --- | --- | --- | --- |
| xx | 26.8 | 8.3 | 17.5 | 0.1 | −1.5 | 2.9 |
| yy | 8.3 | 45.3 | 5.6 | 0.0 | −0.7 | 1.6 |
| zz | 17.5 | 5.6 | 30.0 | 0.0 | −1.2 | 0.3 |
| yz | 0.1 | 0.0 | 0.0 | 5.1 | 0.2 | 0.0 |
| xz | −1.5 | −0.7 | −1.2 | 0.2 | 11.9 | −1.0 |
| xy | 2.9 | 1.6 | 0.3 | 0.0 | −1.0 | 7.4 |

Its least eigenvalue is 5.1 GPa, so it resists every strain. Its inverse is the compliance S, and one over the sum of S's upper left nine entries is the static bulk modulus under even pressure, 17.8 GPa.

#### Grüneisen parameters

The force constants were calculated again in each of the twelve strained cells. A mode with eigenvector e and angular frequency ω then has γᵢ = −⟨e|∂D/∂εᵢ|e⟩/(2ω²) = −∂ln ω/∂εᵢ, where D is the dynamical matrix, and its volume parameter is the mean of γ along x, y and z. The optical modes at Γ are these. Modes within 0.005 THz share their mean. No separate long-range electric term is added to the phonons, so the splitting of longitudinal from transverse optical modes is missing at Γ and rough near it.

| Mode | THz | Mostly | γ xx | γ yy | γ zz | γ volume |
| --- | --- | --- | --- | --- | --- | --- |
| 4 | 0.29 | Rb 32% | −0.91 | 1.04 | −3.07 | −0.98 |
| 5 | 0.36 | Rb 50% | 0.38 | −0.54 | −2.28 | −0.81 |
| 6 | 0.43 | Cu 35% | 2.55 | 2.02 | 3.85 | 2.81 |
| 7 | 0.51 | Rb 45% | 1.57 | −0.69 | 2.25 | 1.04 |
| 8 | 0.60 | Rb 41% | 0.21 | −0.05 | −1.08 | −0.31 |
| 9 | 0.69 | Rb 32% | 2.28 | −0.66 | 2.56 | 1.39 |
| 10 | 0.70 | Rb 47% | −0.21 | −0.54 | −1.52 | −0.76 |
| 11 | 0.81 | Rb 47% | 0.41 | −1.20 | −0.34 | −0.37 |
| 12 | 0.87 | Rb 49% | 1.50 | −0.12 | 2.52 | 1.30 |
| 13 | 0.90 | Rb 46% | 2.06 | 0.57 | 2.68 | 1.77 |
| 14 | 0.96 | Rb 38% | −3.77 | −4.29 | −1.74 | −3.27 |
| 15 | 0.98 | Rb 41% | −1.66 | −2.72 | 1.08 | −1.10 |
| 16 | 1.02 | Rb 38% | −3.22 | −4.45 | −0.16 | −2.61 |
| 17 | 1.09 | Rb 44% | −0.01 | −2.69 | −0.83 | −1.18 |
| 18 | 1.10 | Rb 46% | 0.17 | −1.31 | −0.07 | −0.40 |
| 19 | 1.15 | Rb 48% | −0.66 | −1.00 | −0.20 | −0.62 |
| 20 | 1.20 | Rb 47% | 1.45 | −0.56 | 3.06 | 1.32 |
| 21 | 1.27 | Br 36% | 0.00 | −1.87 | 1.03 | −0.28 |
| 22 | 1.34 | Rb 44% | 0.71 | −0.40 | 0.07 | 0.13 |
| 23 | 1.35 | Rb 50% | 0.61 | −0.58 | 0.28 | 0.11 |
| 24 | 1.39 | Rb 43% | 0.24 | −0.82 | 0.23 | −0.12 |
| 25 | 1.42 | Rb 39% | 0.89 | −1.40 | 1.75 | 0.42 |
| 26 | 1.47 | Rb 42% | 1.92 | −0.59 | 2.35 | 1.23 |
| 27 | 1.51 | Rb 48% | 2.15 | −0.03 | 2.65 | 1.59 |
| 28 | 1.56 | Rb 44% | 0.48 | −0.05 | 0.27 | 0.24 |
| 29 | 1.60 | Rb 47% | 1.28 | −0.09 | 1.33 | 0.84 |
| 30 | 1.62 | Rb 45% | 1.15 | −0.04 | 1.34 | 0.82 |
| 31 | 1.67 | Cu 37% | 2.81 | −0.59 | 1.90 | 1.38 |
| 32 | 1.71 | Rb 50% | 0.68 | −0.25 | 1.03 | 0.48 |
| 33 | 1.71 | Rb 41% | 0.68 | −0.25 | 1.03 | 0.48 |
| 34 | 1.76 | Rb 52% | 0.68 | −0.17 | 1.23 | 0.58 |
| 35 | 1.78 | Br 49% | −0.61 | −0.16 | −0.82 | −0.53 |
| 36 | 1.80 | Rb 49% | 2.01 | −0.23 | 1.70 | 1.16 |
| 37 | 1.90 | Rb 58% | 2.38 | −0.08 | 3.20 | 1.83 |
| 38 | 1.92 | Rb 71% | 2.41 | −0.41 | 3.96 | 1.99 |
| 39 | 1.99 | Cu 48% | 1.89 | 0.90 | 1.56 | 1.45 |
| 40 | 2.04 | Br 35% | 2.46 | 0.07 | 2.69 | 1.74 |
| 41 | 2.06 | Cu 47% | 1.97 | 0.62 | 1.89 | 1.50 |
| 42 | 2.15 | Rb 38% | 2.57 | −0.01 | 2.39 | 1.65 |
| 43 | 2.18 | Cu 40% | 1.45 | −0.10 | 2.36 | 1.24 |
| 44 | 2.23 | Br 78% | 2.45 | −0.61 | 3.90 | 1.92 |
| 45 | 2.26 | Br 59% | 1.96 | −0.34 | 3.36 | 1.66 |
| 46 | 2.33 | Rb 43% | 2.43 | −0.17 | 3.04 | 1.77 |
| 47 | 2.38 | Br 46% | 2.48 | −0.29 | 3.36 | 1.85 |
| 48 | 2.38 | Br 38% | 2.94 | −0.15 | 2.85 | 1.88 |
| 49 | 2.43 | Br 45% | 2.26 | −0.25 | 2.67 | 1.56 |
| 50 | 2.47 | Rb 44% | 1.66 | −0.28 | 1.77 | 1.05 |
| 51 | 2.53 | Rb 34% | 1.79 | −0.15 | 2.53 | 1.39 |
| 52 | 2.55 | Br 50% | 2.69 | −0.40 | 4.05 | 2.12 |
| 53 | 2.60 | Cu 36% | 1.99 | 0.26 | 1.95 | 1.40 |
| 54 | 2.62 | Rb 65% | 3.11 | 0.08 | 3.59 | 2.26 |
| 55 | 2.71 | Br 48% | 2.78 | −0.33 | 3.98 | 2.14 |
| 56 | 2.72 | Rb 53% | 2.55 | 0.52 | 3.64 | 2.24 |
| 57 | 2.74 | Br 35% | 1.82 | 0.53 | 2.20 | 1.52 |
| 58 | 2.79 | Br 42% | 2.09 | 1.31 | 2.43 | 1.94 |
| 59 | 2.81 | Br 45% | 2.63 | 0.07 | 3.56 | 2.08 |
| 60 | 2.81 | Br 47% | 2.63 | 0.07 | 3.56 | 2.08 |
| 61 | 2.85 | Br 49% | 2.60 | 1.14 | 3.42 | 2.39 |
| 62 | 2.88 | Br 45% | 0.82 | 3.52 | 1.24 | 1.86 |
| 63 | 2.89 | Br 37% | 1.99 | 0.89 | 2.16 | 1.68 |
| 64 | 2.92 | Br 47% | 1.28 | 3.48 | 1.70 | 2.15 |
| 65 | 2.93 | Br 50% | 0.63 | 5.34 | 0.71 | 2.22 |
| 66 | 2.94 | Br 51% | −0.42 | 7.44 | −0.44 | 2.20 |
| 67 | 2.95 | Br 49% | 0.12 | 6.41 | 0.12 | 2.21 |
| 68 | 2.96 | Rb 45% | 2.80 | 0.61 | 3.64 | 2.35 |
| 69 | 2.97 | Br 50% | −0.16 | 6.88 | −0.19 | 2.18 |
| 70 | 2.98 | Br 49% | 3.24 | 0.97 | 3.12 | 2.45 |
| 71 | 2.98 | Br 49% | 0.36 | 5.94 | 0.47 | 2.25 |
| 72 | 3.00 | Br 44% | 0.81 | 4.32 | 0.72 | 1.95 |
| 73 | 3.02 | Br 50% | 0.64 | 5.49 | 0.74 | 2.29 |
| 74 | 3.02 | Rb 40% | 0.67 | 4.02 | 0.56 | 1.75 |
| 75 | 3.04 | Br 45% | 1.01 | 4.24 | 1.13 | 2.13 |
| 76 | 3.05 | Rb 50% | 0.06 | 7.28 | 0.05 | 2.46 |
| 77 | 3.07 | Rb 51% | 0.16 | 7.21 | 0.15 | 2.51 |
| 78 | 3.08 | Rb 51% | 1.48 | 4.36 | 1.63 | 2.49 |
| 79 | 3.09 | Br 48% | 1.48 | 4.36 | 1.63 | 2.49 |
| 80 | 3.15 | Br 36% | 1.94 | 0.99 | 2.22 | 1.72 |
| 81 | 3.17 | Rb 35% | 1.90 | 0.45 | 2.32 | 1.56 |
| 82 | 3.21 | Br 35% | 1.90 | 0.05 | 1.90 | 1.28 |
| 83 | 3.29 | Br 39% | 2.25 | 0.01 | 2.07 | 1.44 |
| 84 | 3.40 | Br 31% | 1.68 | 0.10 | 1.58 | 1.12 |
| 85 | 3.53 | Cu 31% | 1.69 | 0.73 | 1.26 | 1.23 |
| 86 | 3.63 | Cu 33% | 1.35 | 1.20 | 1.05 | 1.20 |
| 87 | 3.74 | Br 38% | 2.23 | 0.17 | 1.60 | 1.33 |
| 88 | 3.86 | Cu 44% | 1.71 | 0.62 | 0.83 | 1.05 |
| 89 | 3.92 | Br 38% | 2.10 | 0.22 | 1.40 | 1.24 |
| 90 | 4.02 | Cu 69% | 2.45 | 0.63 | 0.37 | 1.15 |
| 91 | 4.31 | Cu 85% | 2.43 | 0.26 | 0.54 | 1.08 |
| 92 | 4.45 | Cu 73% | 2.05 | 1.62 | 0.35 | 1.34 |
| 93 | 4.85 | Cu 55% | 1.07 | 0.50 | 1.28 | 0.95 |
| 94 | 4.93 | Cu 53% | 1.84 | 0.55 | 0.98 | 1.12 |
| 95 | 5.01 | Cu 54% | 0.61 | 0.72 | 0.68 | 0.67 |
| 96 | 5.11 | Se 68% | 0.16 | 1.08 | 0.33 | 0.52 |
| 97 | 5.18 | Cu 80% | 0.87 | 1.11 | 0.61 | 0.86 |
| 98 | 5.51 | Se 76% | 0.88 | 0.69 | 0.50 | 0.69 |
| 99 | 5.68 | Se 71% | 0.71 | 0.47 | 0.35 | 0.51 |
| 100 | 6.00 | Se 76% | 0.21 | 0.49 | 0.23 | 0.31 |
| 101 | 6.18 | Se 66% | 0.86 | 0.72 | 0.42 | 0.67 |
| 102 | 6.42 | Cu 64% | 0.50 | 1.71 | 0.44 | 0.88 |
| 103 | 7.15 | Cu 65% | 0.21 | 0.67 | 0.17 | 0.35 |
| 104 | 7.49 | Cu 65% | 0.05 | 0.34 | 0.14 | 0.18 |
| 105 | 7.87 | Cu 66% | 0.36 | 0.99 | 0.11 | 0.49 |
| 106 | 8.31 | Cu 69% | −0.03 | 0.81 | 0.06 | 0.28 |
| 107 | 8.58 | Cu 67% | 0.05 | −0.24 | 0.15 | −0.01 |
| 108 | 8.97 | Cu 66% | 0.11 | 0.50 | 0.24 | 0.28 |

Over the whole mesh, with the branches numbered by frequency at each wave vector:

| Branch | Range (THz) | Mean γ | Its standard deviation | Heat capacity at 300 K (k) | Mostly |
| --- | --- | --- | --- | --- | --- |
| 1 | 0.08 to 0.79 | −11.55 | 13.41 | 0.994 | Cu 54% |
| 2 | 0.19 to 0.97 | −1.03 | 0.91 | 0.999 | Br 29% |
| 3 | 0.25 to 1.10 | −0.56 | 0.85 | 0.999 | Br 35% |
| 4 | 0.31 to 1.20 | −0.38 | 0.95 | 0.998 | Br 37% |
| 5 | 0.35 to 1.29 | −0.49 | 0.90 | 0.998 | Rb 39% |
| 6 | 0.45 to 1.39 | −0.31 | 0.85 | 0.998 | Rb 41% |
| 7 | 0.52 to 1.42 | 0.00 | 0.70 | 0.998 | Rb 43% |
| 8 | 0.60 to 1.45 | −0.06 | 0.66 | 0.998 | Rb 44% |
| 9 | 0.64 to 1.46 | 0.12 | 0.66 | 0.997 | Rb 44% |
| 10 | 0.74 to 1.50 | 0.08 | 0.65 | 0.997 | Rb 43% |
| 11 | 0.80 to 1.52 | 0.27 | 0.69 | 0.997 | Rb 44% |
| 12 | 0.86 to 1.55 | 0.29 | 0.58 | 0.997 | Rb 44% |
| 13 | 0.94 to 1.57 | 0.19 | 0.78 | 0.997 | Rb 44% |
| 14 | 0.98 to 1.61 | 0.30 | 0.65 | 0.996 | Rb 44% |
| 15 | 1.00 to 1.63 | 0.36 | 0.64 | 0.996 | Rb 43% |
| 16 | 1.05 to 1.64 | 0.40 | 0.67 | 0.996 | Rb 44% |
| 17 | 1.09 to 1.66 | 0.42 | 0.68 | 0.996 | Rb 45% |
| 18 | 1.14 to 1.69 | 0.64 | 0.62 | 0.996 | Rb 45% |
| 19 | 1.16 to 1.72 | 0.61 | 0.73 | 0.995 | Rb 46% |
| 20 | 1.18 to 1.74 | 0.67 | 0.64 | 0.995 | Rb 44% |
| 21 | 1.24 to 1.78 | 0.79 | 0.62 | 0.995 | Rb 44% |
| 22 | 1.31 to 1.82 | 0.81 | 0.63 | 0.995 | Rb 45% |
| 23 | 1.33 to 1.86 | 0.88 | 0.51 | 0.994 | Rb 46% |
| 24 | 1.39 to 1.89 | 0.97 | 0.59 | 0.994 | Rb 47% |
| 25 | 1.44 to 1.92 | 0.92 | 0.64 | 0.994 | Rb 47% |
| 26 | 1.47 to 1.95 | 1.03 | 0.68 | 0.994 | Rb 48% |
| 27 | 1.49 to 1.99 | 1.00 | 0.70 | 0.994 | Rb 49% |
| 28 | 1.56 to 2.02 | 1.01 | 0.69 | 0.993 | Rb 50% |
| 29 | 1.59 to 2.04 | 1.11 | 0.62 | 0.993 | Rb 52% |
| 30 | 1.63 to 2.06 | 1.10 | 0.61 | 0.993 | Rb 51% |
| 31 | 1.67 to 2.10 | 1.17 | 0.53 | 0.993 | Rb 51% |
| 32 | 1.69 to 2.13 | 1.19 | 0.59 | 0.992 | Rb 53% |
| 33 | 1.70 to 2.16 | 1.20 | 0.51 | 0.992 | Rb 48% |
| 34 | 1.75 to 2.20 | 1.28 | 0.50 | 0.992 | Rb 46% |
| 35 | 1.79 to 2.21 | 1.24 | 0.52 | 0.991 | Rb 43% |
| 36 | 1.81 to 2.24 | 1.38 | 0.38 | 0.991 | Rb 41% |
| 37 | 1.86 to 2.25 | 1.29 | 0.47 | 0.991 | Br 43% |
| 38 | 1.89 to 2.26 | 1.40 | 0.37 | 0.991 | Br 45% |
| 39 | 1.98 to 2.26 | 1.47 | 0.34 | 0.990 | Br 42% |
| 40 | 2.03 to 2.28 | 1.52 | 0.34 | 0.990 | Br 45% |
| 41 | 2.07 to 2.31 | 1.55 | 0.26 | 0.990 | Br 46% |
| 42 | 2.12 to 2.32 | 1.59 | 0.23 | 0.989 | Br 44% |
| 43 | 2.17 to 2.34 | 1.58 | 0.25 | 0.989 | Br 44% |
| 44 | 2.21 to 2.37 | 1.65 | 0.21 | 0.989 | Br 45% |
| 45 | 2.26 to 2.41 | 1.72 | 0.18 | 0.988 | Br 44% |
| 46 | 2.32 to 2.45 | 1.69 | 0.26 | 0.988 | Br 41% |
| 47 | 2.36 to 2.48 | 1.76 | 0.18 | 0.988 | Br 42% |
| 48 | 2.38 to 2.53 | 1.77 | 0.18 | 0.987 | Br 46% |
| 49 | 2.40 to 2.58 | 1.76 | 0.21 | 0.987 | Br 44% |
| 50 | 2.43 to 2.64 | 1.81 | 0.22 | 0.987 | Br 46% |
| 51 | 2.45 to 2.68 | 1.77 | 0.23 | 0.986 | Br 45% |
| 52 | 2.46 to 2.71 | 1.86 | 0.21 | 0.986 | Br 46% |
| 53 | 2.47 to 2.74 | 1.83 | 0.19 | 0.986 | Br 45% |
| 54 | 2.49 to 2.77 | 1.90 | 0.20 | 0.985 | Br 45% |
| 55 | 2.50 to 2.81 | 1.94 | 0.18 | 0.985 | Br 46% |
| 56 | 2.52 to 2.81 | 1.97 | 0.19 | 0.985 | Br 46% |
| 57 | 2.52 to 2.83 | 1.90 | 0.23 | 0.985 | Br 46% |
| 58 | 2.54 to 2.86 | 1.99 | 0.21 | 0.984 | Br 48% |
| 59 | 2.59 to 2.87 | 1.95 | 0.22 | 0.984 | Br 46% |
| 60 | 2.62 to 2.88 | 2.00 | 0.23 | 0.984 | Br 47% |
| 61 | 2.62 to 2.91 | 2.00 | 0.22 | 0.984 | Br 46% |
| 62 | 2.65 to 2.92 | 2.00 | 0.22 | 0.984 | Br 46% |
| 63 | 2.66 to 2.94 | 2.00 | 0.23 | 0.983 | Br 46% |
| 64 | 2.69 to 2.94 | 2.00 | 0.32 | 0.983 | Br 45% |
| 65 | 2.71 to 2.95 | 2.03 | 0.29 | 0.983 | Br 45% |
| 66 | 2.73 to 2.96 | 2.02 | 0.29 | 0.983 | Br 44% |
| 67 | 2.75 to 2.98 | 2.03 | 0.19 | 0.983 | Br 44% |
| 68 | 2.77 to 2.98 | 2.10 | 0.18 | 0.982 | Br 45% |
| 69 | 2.78 to 2.99 | 2.16 | 0.20 | 0.982 | Br 45% |
| 70 | 2.84 to 2.99 | 2.17 | 0.18 | 0.982 | Rb 46% |
| 71 | 2.85 to 3.00 | 2.12 | 0.28 | 0.982 | Rb 45% |
| 72 | 2.89 to 3.02 | 2.11 | 0.24 | 0.982 | Rb 48% |
| 73 | 2.92 to 3.03 | 2.15 | 0.25 | 0.981 | Rb 49% |
| 74 | 2.93 to 3.04 | 2.18 | 0.23 | 0.981 | Rb 48% |
| 75 | 2.95 to 3.06 | 2.16 | 0.24 | 0.981 | Rb 48% |
| 76 | 2.97 to 3.09 | 2.18 | 0.25 | 0.981 | Rb 46% |
| 77 | 2.99 to 3.10 | 2.10 | 0.24 | 0.980 | Rb 45% |
| 78 | 2.99 to 3.13 | 2.04 | 0.26 | 0.980 | Rb 44% |
| 79 | 3.01 to 3.19 | 1.90 | 0.31 | 0.980 | Rb 41% |
| 80 | 3.03 to 3.22 | 1.79 | 0.34 | 0.979 | Rb 40% |
| 81 | 3.04 to 3.27 | 1.72 | 0.31 | 0.979 | Rb 39% |
| 82 | 3.09 to 3.35 | 1.68 | 0.30 | 0.978 | Rb 39% |
| 83 | 3.12 to 3.40 | 1.56 | 0.27 | 0.978 | Rb 37% |
| 84 | 3.15 to 3.50 | 1.43 | 0.19 | 0.977 | Rb 36% |
| 85 | 3.21 to 3.60 | 1.40 | 0.19 | 0.976 | Rb 35% |
| 86 | 3.28 to 3.65 | 1.39 | 0.22 | 0.975 | Rb 35% |
| 87 | 3.36 to 3.77 | 1.34 | 0.15 | 0.974 | Rb 34% |
| 88 | 3.44 to 3.85 | 1.16 | 0.18 | 0.972 | Cu 52% |
| 89 | 3.65 to 3.94 | 1.10 | 0.19 | 0.970 | Cu 53% |
| 90 | 3.78 to 4.07 | 1.10 | 0.09 | 0.968 | Cu 69% |
| 91 | 3.91 to 4.30 | 1.04 | 0.12 | 0.965 | Cu 71% |
| 92 | 4.12 to 4.51 | 1.04 | 0.14 | 0.960 | Cu 74% |
| 93 | 4.45 to 4.84 | 0.99 | 0.14 | 0.956 | Cu 61% |
| 94 | 4.56 to 4.92 | 1.21 | 0.13 | 0.955 | Cu 58% |
| 95 | 4.70 to 5.00 | 1.10 | 0.23 | 0.953 | Cu 59% |
| 96 | 4.75 to 5.11 | 0.69 | 0.10 | 0.948 | Se 54% |
| 97 | 5.10 to 5.27 | 0.76 | 0.10 | 0.945 | Cu 60% |
| 98 | 5.25 to 5.51 | 0.56 | 0.11 | 0.941 | Se 64% |
| 99 | 5.58 to 5.77 | 0.63 | 0.14 | 0.934 | Se 74% |
| 100 | 5.74 to 6.03 | 0.35 | 0.05 | 0.929 | Se 83% |
| 101 | 6.17 to 6.56 | 0.68 | 0.13 | 0.917 | Cu 52% |
| 102 | 6.32 to 7.02 | 0.56 | 0.17 | 0.910 | Cu 60% |
| 103 | 7.11 to 7.33 | 0.40 | 0.06 | 0.896 | Cu 61% |
| 104 | 7.39 to 7.62 | 0.30 | 0.04 | 0.888 | Cu 63% |
| 105 | 7.88 to 8.01 | 0.29 | 0.11 | 0.875 | Cu 65% |
| 106 | 8.20 to 8.42 | 0.28 | 0.02 | 0.865 | Cu 69% |
| 107 | 8.54 to 8.62 | 0.07 | 0.04 | 0.857 | Cu 67% |
| 108 | 8.83 to 9.02 | 0.30 | 0.01 | 0.846 | Cu 65% |

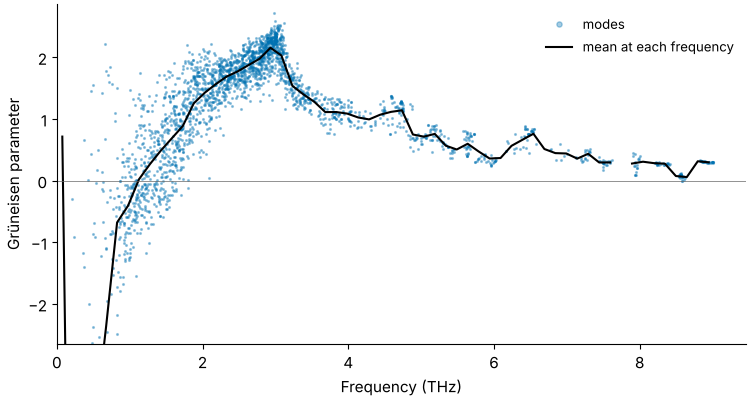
The volume Grüneisen parameters of 2,500 modes of S9 picked at random from the mesh, of which 20 lie outside the plot. A positive one softens as the crystal swells. Modes with a negative one hold 10.0% of the heat capacity at 300 K.

#### Expansion to first order

Warming at a fixed cell builds up a thermal pressure, positive in compression, whose slope with temperature is Σ c·γᵢ/V over the modes, where c is a mode's heat capacity. Letting the cell yield turns that into α = S·Σ c·γ/V. At 300 K, Cv = 2.9290 k per atom and V = 32.605 Å³ per atom, so Cv/V = 1.2403 MPa/K.

| Direction | γ, weighted by heat capacity | Thermal pressure's slope (MPa/K) | α (10⁻⁶/K) |
| --- | --- | --- | --- |
| xx | 1.089 | 1.351 | 23.21 |
| yy | 0.936 | 1.161 | 17.11 |
| zz | 1.178 | 1.461 | 32.48 |
| yz | −0.060 | −0.074 | −15.35 |
| xz | 0.069 | 0.085 | 16.00 |
| xy | 0.158 | 0.196 | 14.72 |

The first three add up to a volume coefficient of 72.8×10⁻⁶/K, and the shears are engineering strains. The tensor's principal values are 7.5, 27.7, 37.7×10⁻⁶/K. Zero-point motion alone swells the static cell by 0.56% in volume. The heat capacity at constant pressure adds T·V·α·C·α, which is 0.0737 k per atom at 300 K.

| T (K) | γ = αBV/Cv | α along a (10⁻⁶/K) | along b | along c | α volume | Volume over the static one (%) | Cp (J/(K mol of atoms)) |
| --- | --- | --- | --- | --- | --- | --- | --- |
| 30 | 0.566 | 1.43 | 0.61 | 11.44 | 13.87 | 0.560 | 8.562 |
| 40 | 0.810 | 6.16 | 4.30 | 17.00 | 27.89 | 0.581 | 12.051 |
| 50 | 0.922 | 10.05 | 7.20 | 20.99 | 38.68 | 0.614 | 14.694 |
| 75 | 1.018 | 16.08 | 11.57 | 26.42 | 54.50 | 0.733 | 18.788 |
| 100 | 1.041 | 19.03 | 13.74 | 28.83 | 62.04 | 0.880 | 20.978 |
| 125 | 1.046 | 20.61 | 14.93 | 30.09 | 66.06 | 1.041 | 22.272 |
| 150 | 1.047 | 21.53 | 15.65 | 30.81 | 68.42 | 1.209 | 23.099 |
| 200 | 1.046 | 22.49 | 16.43 | 31.57 | 70.91 | 1.558 | 24.067 |
| 250 | 1.045 | 22.95 | 16.81 | 31.93 | 72.12 | 1.916 | 24.610 |
| 300 | 1.044 | 23.20 | 17.03 | 32.13 | 72.79 | 2.279 | 24.966 |
| 350 | 1.043 | 23.36 | 17.16 | 32.26 | 73.20 | 2.644 | 25.227 |
| 400 | 1.043 | 23.46 | 17.25 | 32.34 | 73.47 | 3.010 | 25.437 |
| 450 | 1.043 | 23.53 | 17.31 | 32.39 | 73.66 | 3.378 | 25.614 |
| 500 | 1.042 | 23.58 | 17.35 | 32.44 | 73.79 | 3.747 | 25.772 |
| 600 | 1.042 | 23.64 | 17.41 | 32.49 | 73.96 | 4.486 | 26.053 |
| 700 | 1.042 | 23.68 | 17.45 | 32.52 | 74.07 | 5.226 | 26.308 |

Under 30 K the mesh is too coarse for the few modes that count. By 800 K the strain from warming has passed 1.7% in the mean or 3% in one direction, and a theory of first order gives no value.

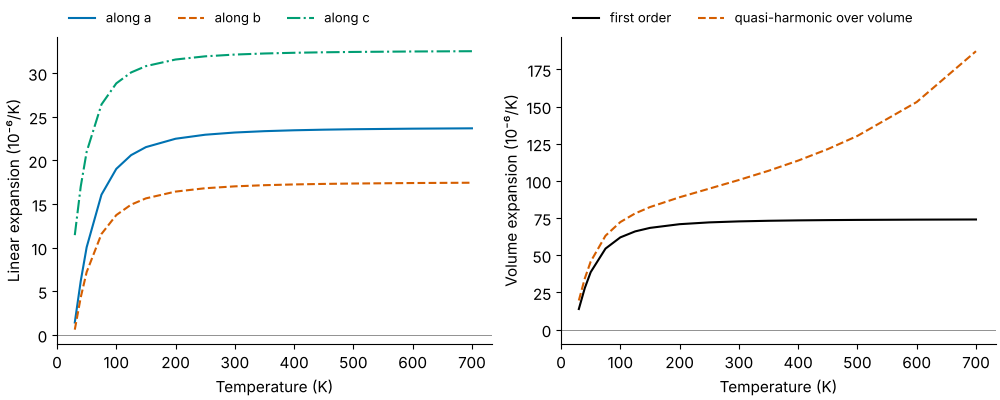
The coefficients of thermal expansion of S9, along the conventional cell's axes to first order (left) and of its volume (right). The first-order curves end before the strain from warming passes 1.7% in the mean or 3% in one direction. The quasi-harmonic curve ends where its least free energy leaves the volumes in the fit, or at 1,000 K.

#### The quasi-harmonic approximation over volume

At each of these volumes the cell's shape and the atoms were relaxed in the static potential, and the phonons were calculated again. Energies are in meV per atom, the static one being measured from the static minimum.

| Change (%) | Volume (Å³/atom) | Static energy | Static pressure (GPa) | Lowest mode (THz) | Mean (THz) | Phonons' free energy at 0 K | 300 K | 600 K | 900 K | In the fit |
| --- | --- | --- | --- | --- | --- | --- | --- | --- | --- | --- |
| −3.5 | 31.463 | 2.39 | 0.697 | 0.46i | 3.030 | 18.80 | −67.32 | −243.49 | −459.84 | no |
| −2.0 | 31.953 | 0.75 | 0.380 | 0.27i | 2.979 | 18.48 | −68.78 | −246.47 | −464.40 | no |
| −1.0 | 32.279 | 0.18 | 0.183 | 0.08 | 2.944 | 18.27 | −69.82 | −248.59 | −467.63 | yes |
| 0.0 | 32.605 | 0.00 | 0.000 | 0.08 | 2.911 | 18.06 | −70.72 | −250.37 | −470.29 | yes |
| 1.0 | 32.931 | 0.18 | −0.172 | 0.08 | 2.878 | 17.85 | −71.56 | −252.02 | −472.74 | yes |
| 2.0 | 33.257 | 0.69 | −0.334 | 0.09 | 2.846 | 17.66 | −72.49 | −253.86 | −475.50 | yes |
| 3.5 | 33.746 | 2.06 | −0.557 | 0.08 | 2.801 | 17.38 | −73.76 | −256.37 | −479.27 | yes |
| 5.0 | 34.235 | 4.07 | −0.760 | 0.08 | 2.754 | 17.08 | −75.23 | −259.28 | −483.62 | yes |
| 7.0 | 34.887 | 7.67 | −1.002 | 0.08 | 2.694 | 16.71 | −77.21 | −263.19 | −489.47 | yes |
| 9.5 | 35.702 | 13.45 | −1.262 | 0.09 | 2.622 | 16.26 | −79.71 | −268.15 | −496.89 | yes |

Modes that are imaginary or under 0.1 THz are left out of the sums, and take their entropy with them. So the fit uses the longest run of volumes round the static one in which a real lowest mode keeps a third of its frequency, the share that is left out changes by under 0.05%, the cell relaxed, and the results lie on smooth curves.

The static energy is fitted by a third-order Birch–Murnaghan curve, which gives the calculated pressures within 0.01 GPa, and the phonons' free energy by a parabola, which misses it at 300 K by at most 0.058 meV per atom. Their sum F is least at the equilibrium volume. There B = V·∂²F/∂V², α = (∂s/∂V)/B with s the entropy, and Cp = Cv + T·V·B·α².

| T (K) | Volume (Å³/atom) | B (GPa) | α volume (10⁻⁶/K) | The same to first order | Cp (J/(K mol of atoms)) |
| --- | --- | --- | --- | --- | --- |
| 0 | 32.7887 | 17.4 | 0.0 | 0.0 | 0.000 |
| 50 | 32.8143 | 17.1 | 45.8 | 38.7 | 14.796 |
| 75 | 32.8597 | 16.9 | 63.1 | 54.5 | 18.881 |
| 100 | 32.9153 | 16.6 | 72.3 | 62.0 | 21.066 |
| 125 | 32.9778 | 16.4 | 78.1 | 66.1 | 22.365 |
| 150 | 33.0446 | 16.1 | 82.4 | 68.4 | 23.202 |
| 200 | 33.1866 | 15.5 | 89.0 | 70.9 | 24.209 |
| 250 | 33.3390 | 15.0 | 94.8 | 72.1 | 24.815 |
| 300 | 33.5025 | 14.4 | 100.6 | 72.8 | 25.261 |
| 350 | 33.6762 | 13.8 | 106.8 | 73.2 | 25.643 |
| 400 | 33.8628 | 13.1 | 113.7 | 73.5 | 26.009 |
| 450 | 34.0622 | 12.5 | 121.4 | 73.7 | 26.390 |
| 500 | 34.2770 | 11.8 | 130.3 | 73.8 | 26.809 |
| 600 | 34.7632 | 10.4 | 153.0 | 74.0 | 27.856 |
| 700 | 35.3554 | 8.8 | 187.2 | 74.1 | 29.437 |

By 800 K the least free energy has left the volumes in the fit, and no value is given.

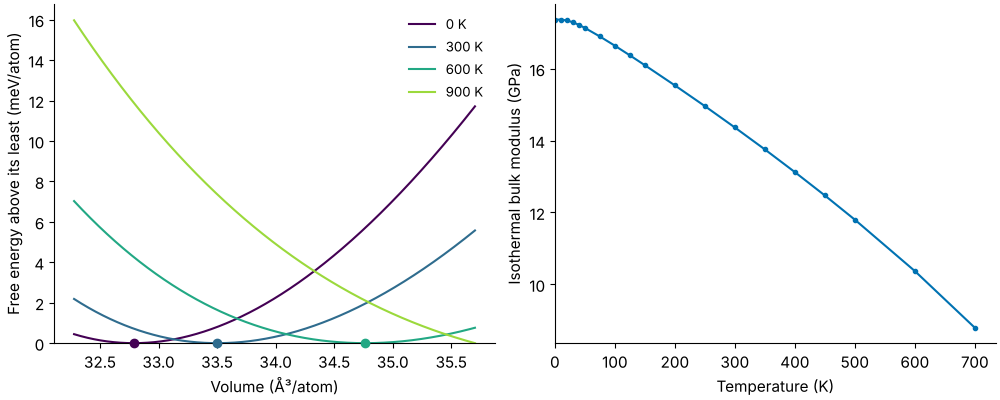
The fitted quasi-harmonic free energy of S9 against volume, each curve measured from its own lowest value, with a dot on each minimum that lies inside the range (left). The bulk modulus is the curvature at the minimum (right).

#### Error bars

The first-order calculation was repeated with a supercell of 720 atoms, a mesh of 12×8×2 and strains of ±1.0%. Its lowest mode is 0.07i THz. At 300 K the two runs give the following.

| Run | α along a (10⁻⁶/K) | along b | along c | α volume | γ = αBV/Cv | Static B (GPa) | Cp (J/(K mol of atoms)) | Entropy (J/(K mol of atoms)) |
| --- | --- | --- | --- | --- | --- | --- | --- | --- |
| Main | 23.20 | 17.03 | 32.13 | 72.79 | 1.04 | 17.79 | 24.97 | 48.29 |
| Repeated | 21.79 | 18.43 | 36.06 | 76.70 | 1.10 | 17.77 | 25.02 | 48.28 |

The fit over volume was repeated without an outer volume.

| Fit | B (GPa) | α volume (10⁻⁶/K) |
| --- | --- | --- |
| All volumes | 14.36 | 100.62 |
| Without the smallest | 14.29 | 100.56 |
| Without the largest | 14.25 | 101.52 |

| Value | Source | Arithmetic | Change |
| --- | --- | --- | --- |
| Volume expansion, first order (10⁻⁶/K) | supercell, mesh and strain | 76.70 − 72.79 | 3.91 |
| Volume expansion, first order (10⁻⁶/K) | the two theories | 100.62 − 72.79 | 27.83 |
| Volume expansion, quasi-harmonic over volume (10⁻⁶/K) | the two theories | 72.79 − 100.62 | −27.83 |
| Volume expansion, quasi-harmonic over volume (10⁻⁶/K) | the fit's range | 101.52 − 100.62 | 0.90 |
| Grüneisen parameter, αBV/Cv | supercell, mesh and strain | 1.10 − 1.04 | 0.06 |
| Grüneisen parameter, αBV/Cv | the two theories | 27.83 × 0.0143, which is BV/Cv in 10⁶ K | 0.40 |
| Cp (J/(K mol of atoms)) | supercell, mesh and strain | 25.02 − 24.97 | 0.05 |
| Cp (J/(K mol of atoms)) | the expansion's bar | 2 × 28.10/72.79 × 0.61, which is Cp − Cv | 0.47 |
| Vibrational entropy (J/(K mol of atoms)) | supercell, mesh and strain | 48.28 − 48.29 | −0.01 |
| Static bulk modulus (GPa) | supercell, mesh and strain | 17.77 − 17.79 | −0.02 |
| Bulk modulus, quasi-harmonic over volume (GPa) | the fit's range | 14.25 − 14.36 | −0.11 |

A value's bar is the root of the sum of the squares of its changes, and at least one in the last place that is printed.

### The polymorph's values

| At 300 K | Value | Error bar | The bar covers |
| --- | --- | --- | --- |
| Volume expansion, first order (10⁻⁶/K) | 72.8 | ±28.1 | supercell, mesh and strain; the two theories |
| Volume expansion, quasi-harmonic over volume (10⁻⁶/K) | 100.6 | ±27.8 | the two theories; the fit's range |
| Grüneisen parameter, αBV/Cv | 1.04 | ±0.40 | supercell, mesh and strain; the two theories |
| Cp (J/(K mol of atoms)) | 24.97 | ±0.47 | supercell, mesh and strain; the expansion's bar |
| Vibrational entropy (J/(K mol of atoms)) | 48.29 | ±0.01 | supercell, mesh and strain |
| Static bulk modulus (GPa) | 17.8 | ±0.1 | supercell, mesh and strain |
| Bulk modulus, quasi-harmonic over volume (GPa) | 14.4 | ±0.1 | the fit's range |
| Cp (J/(g K)) | 0.320 | ±0.006 | supercell, mesh and strain; the expansion's bar |
| Debye temperature of the hot limit, from the mean square frequency (K) | 210 | not calculated | nothing |

The linear expansion of S9 at 300 K, to first order and in 10⁻⁶/K, is:

| Run | Along a | Along b | Along c | Least principal value | Middle | Greatest |
| --- | --- | --- | --- | --- | --- | --- |
| Main | 23.2 | 17.0 | 32.1 | 7.5 | 27.7 | 37.7 |
| Repeated with other settings | 21.8 | 18.4 | 36.1 | 9.4 | 24.9 | 42.3 |

As a test, six supercells were drawn from the harmonic phonons' own distribution of displacements, with zero-point motion. This is the rms force that the harmonic constants miss in them, as a share of the whole, at the first of 100, 300 and 600 K where it passes 40%. The test's supercell is smaller than the phonons', and has harmonic constants of its own. A large share need not shift an element's mean frequency much.

| T (K) | All atoms of S9 | Cu | Se | Br | Rb |
| --- | --- | --- | --- | --- | --- |
| 300 | 40% | 46% | 33% | 38% | 36% |

No bar covers anharmonicity beyond the quasi-harmonic level or the functional's error. With the force constants interpolated between the supercell's own wave vectors, S9 has imaginary modes down to 0.03i THz, which are left out of any sum that meets them. They may be artefacts of that interpolation. In S9 40% of the rms force at 300 K isn't harmonic, so its values at that temperature and above are rough. No separate long-range electric term is added to the phonons, so the splitting of longitudinal from transverse optical modes is missing at Γ and rough near it. Values above room temperature assume that the phase survives.

## Thermal conductivity of the lattice of polymorph S9

The phonons here are calculated in the learned interatomic potential that was used for the structure search.

Phonons carry heat in two ways. Each mode travels as a particle until it is scattered, which gives κ = Σ c·v·v·τ/V from its heat capacity c, group velocity v and lifetime τ. Where branches lie closer together than their widths, heat also passes between them like a wave. That second part, the coherence, comes from the terms of the Green–Kubo formula that join two different branches at one wave vector, each weighted by a Lorentzian of their difference in frequency with the sum of their widths. It is negligible in simple crystals, but its share grows with temperature, and it can dominate in large or soft cells. Both need the modes' widths, and so the cubic part of the energy.

### Polymorph S9

The structure (36 atoms in the primitive cell) is at rest in the potential, and its harmonic constants come from a supercell of 1512 atoms.

#### How anharmonic it is

Six supercells were drawn at each temperature from the harmonic phonons' own distribution of displacements, with zero-point motion and without modes under 0.3 THz. The measure is the rms of the force that the harmonic constants miss, over the rms of the whole force. The test's supercell is smaller than the phonons', and has harmonic constants of its own. Perturbation theory is taken here to be rough where that passes 0.4.

| T (K) | All atoms | Cu | Se | Br | Rb |
| --- | --- | --- | --- | --- | --- |
| 100 | 0.221 | 0.234 | 0.195 | 0.226 | 0.226 |
| 300 | 0.400 | 0.461 | 0.331 | 0.382 | 0.363 |
| 600 | 0.715 | 0.842 | 0.428 | 0.490 | 0.499 |

#### Third-order force constants

Each atom of the primitive cell was moved by ±0.03 Å along each axis, together with each atom within 6.61 Å of it, in a supercell of 216 atoms. That took 48,960 supercells. From the force F on a third atom, Φ = −[F(+,+) − F(+,−) − F(−,+) + F(−,−)]/(4h²), where h is the step. The constants were kept for the 30,708 ordered sets of three atoms, the first in the primitive cell, that all lie within that range of one another. They should not depend on the order of the three, and averaging over the orders changed them by 3.41%. They should also sum to zero over any one atom, since moving the whole crystal costs nothing. The cut-off breaks that rule slightly, and restoring it changed them by 1.19%.

#### Widths

A mode decays into two others, or merges with one, at a rate given by the golden rule, and its width is that rate over 2π. The sum runs over a mesh of 210 wave vectors, of which 106 are distinct, with tetrahedra for the conservation of energy. Natural isotopes add a width that doesn't depend on temperature. Widths here are full widths in THz, and a lifetime is τ = 1/(2π × width). These are the optical modes at Γ. The rule fails for a mode that is wider than its frequency, and overstates the isotopes' width in a flat branch. No separate long-range electric term is added to the phonons, so the splitting of longitudinal from transverse optical modes is missing at Γ and rough near it.

| Mode | THz | Width at 100 K | 300 K | 600 K | From isotopes | Lifetime at 300 K (ps) |
| --- | --- | --- | --- | --- | --- | --- |
| 4 | 0.29 | 0.0009 | 0.0029 | 0.0059 | 0.0000 | 54.2 |
| 5 | 0.36 | 0.0020 | 0.0064 | 0.0130 | 0.0000 | 24.7 |
| 6 | 0.43 | 0.0090 | 0.0289 | 0.0581 | 0.0000 | 5.51 |
| 7 | 0.51 | 0.0117 | 0.0375 | 0.0756 | 0.0000 | 4.24 |
| 8 | 0.60 | 0.0077 | 0.0243 | 0.0489 | 0.0000 | 6.54 |
| 9 | 0.69 | 0.0073 | 0.0235 | 0.0473 | 0.0000 | 6.77 |
| 10 | 0.70 | 0.0068 | 0.0215 | 0.0433 | 0.0000 | 7.39 |
| 11 | 0.81 | 0.0087 | 0.0277 | 0.0557 | 0.0000 | 5.74 |
| 12 | 0.87 | 0.0130 | 0.0417 | 0.0839 | 0.0000 | 3.81 |
| 13 | 0.90 | 0.0131 | 0.0423 | 0.0853 | 0.0000 | 3.76 |
| 14 | 0.96 | 0.0307 | 0.0964 | 0.1937 | 0.0001 | 1.65 |
| 15 | 0.98 | 0.0281 | 0.0882 | 0.1774 | 0.0001 | 1.80 |
| 16 | 1.02 | 0.0332 | 0.1039 | 0.2087 | 0.0001 | 1.53 |
| 17 | 1.09 | 0.0156 | 0.0492 | 0.0989 | 0.0001 | 3.23 |
| 18 | 1.10 | 0.0155 | 0.0488 | 0.0982 | 0.0001 | 3.26 |
| 19 | 1.15 | 0.0106 | 0.0335 | 0.0674 | 0.0001 | 4.74 |
| 20 | 1.20 | 0.0359 | 0.1126 | 0.2262 | 0.0001 | 1.41 |
| 21 | 1.27 | 0.0587 | 0.1816 | 0.3645 | 0.0001 | 0.876 |
| 22 | 1.34 | 0.0183 | 0.0572 | 0.1149 | 0.0001 | 2.78 |
| 23 | 1.35 | 0.0110 | 0.0345 | 0.0694 | 0.0001 | 4.59 |
| 24 | 1.39 | 0.0128 | 0.0404 | 0.0811 | 0.0001 | 3.93 |
| 25 | 1.42 | 0.0392 | 0.1239 | 0.2492 | 0.0001 | 1.28 |
| 26 | 1.47 | 0.0150 | 0.0474 | 0.0952 | 0.0001 | 3.35 |
| 27 | 1.51 | 0.0346 | 0.1092 | 0.2195 | 0.0002 | 1.46 |
| 28 | 1.56 | 0.0173 | 0.0549 | 0.1104 | 0.0002 | 2.89 |
| 29 | 1.60 | 0.0216 | 0.0678 | 0.1362 | 0.0002 | 2.34 |
| 30 | 1.62 | 0.0294 | 0.0914 | 0.1835 | 0.0002 | 1.74 |
| 31 | 1.67 | 0.0593 | 0.1870 | 0.3759 | 0.0002 | 0.850 |
| 32 | 1.71 | 0.0124 | 0.0395 | 0.0795 | 0.0002 | 4.00 |
| 33 | 1.71 | 0.0301 | 0.0947 | 0.1904 | 0.0002 | 1.68 |
| 34 | 1.76 | 0.0138 | 0.0437 | 0.0878 | 0.0002 | 3.63 |
| 35 | 1.78 | 0.0048 | 0.0151 | 0.0304 | 0.0002 | 10.4 |
| 36 | 1.80 | 0.0169 | 0.0539 | 0.1085 | 0.0002 | 2.94 |
| 37 | 1.90 | 0.0280 | 0.0882 | 0.1773 | 0.0003 | 1.80 |
| 38 | 1.92 | 0.0246 | 0.0771 | 0.1548 | 0.0003 | 2.06 |
| 39 | 1.99 | 0.0925 | 0.2885 | 0.5794 | 0.0004 | 0.551 |
| 40 | 2.04 | 0.0504 | 0.1575 | 0.3164 | 0.0004 | 1.01 |
| 41 | 2.06 | 0.0782 | 0.2433 | 0.4886 | 0.0004 | 0.653 |
| 42 | 2.15 | 0.0496 | 0.1550 | 0.3113 | 0.0004 | 1.02 |
| 43 | 2.18 | 0.0576 | 0.1815 | 0.3649 | 0.0006 | 0.874 |
| 44 | 2.23 | 0.0238 | 0.0746 | 0.1500 | 0.0010 | 2.11 |
| 45 | 2.26 | 0.0327 | 0.1031 | 0.2074 | 0.0007 | 1.53 |
| 46 | 2.33 | 0.0262 | 0.0808 | 0.1620 | 0.0008 | 1.95 |
| 47 | 2.38 | 0.0415 | 0.1287 | 0.2583 | 0.0009 | 1.23 |
| 48 | 2.38 | 0.0445 | 0.1397 | 0.2808 | 0.0006 | 1.13 |
| 49 | 2.43 | 0.0394 | 0.1217 | 0.2443 | 0.0006 | 1.30 |
| 50 | 2.47 | 0.0478 | 0.1489 | 0.2991 | 0.0006 | 1.06 |
| 51 | 2.53 | 0.0622 | 0.1945 | 0.3908 | 0.0009 | 0.815 |
| 52 | 2.55 | 0.0158 | 0.0491 | 0.0987 | 0.0009 | 3.18 |
| 53 | 2.60 | 0.0582 | 0.1821 | 0.3660 | 0.0008 | 0.870 |
| 54 | 2.62 | 0.0237 | 0.0715 | 0.1431 | 0.0006 | 2.21 |
| 55 | 2.71 | 0.0168 | 0.0518 | 0.1039 | 0.0012 | 3.00 |
| 56 | 2.72 | 0.0233 | 0.0713 | 0.1429 | 0.0010 | 2.20 |
| 57 | 2.74 | 0.0697 | 0.2171 | 0.4360 | 0.0011 | 0.729 |
| 58 | 2.79 | 0.0360 | 0.1108 | 0.2224 | 0.0009 | 1.42 |
| 59 | 2.81 | 0.0367 | 0.1127 | 0.2260 | 0.0013 | 1.40 |
| 60 | 2.81 | 0.0178 | 0.0548 | 0.1099 | 0.0015 | 2.83 |
| 61 | 2.85 | 0.0215 | 0.0651 | 0.1303 | 0.0017 | 2.38 |
| 62 | 2.88 | 0.0435 | 0.1341 | 0.2691 | 0.0015 | 1.17 |
| 63 | 2.89 | 0.0509 | 0.1569 | 0.3149 | 0.0015 | 1.00 |
| 64 | 2.92 | 0.0207 | 0.0625 | 0.1251 | 0.0014 | 2.49 |
| 65 | 2.93 | 0.0153 | 0.0464 | 0.0929 | 0.0014 | 3.33 |
| 66 | 2.94 | 0.0147 | 0.0448 | 0.0899 | 0.0015 | 3.43 |
| 67 | 2.95 | 0.0141 | 0.0431 | 0.0865 | 0.0015 | 3.56 |
| 68 | 2.96 | 0.0279 | 0.0850 | 0.1704 | 0.0015 | 1.84 |
| 69 | 2.97 | 0.0184 | 0.0560 | 0.1122 | 0.0026 | 2.72 |
| 70 | 2.98 | 0.0137 | 0.0412 | 0.0824 | 0.0025 | 3.65 |
| 71 | 2.98 | 0.0157 | 0.0477 | 0.0955 | 0.0030 | 3.14 |
| 72 | 3.00 | 0.0387 | 0.1179 | 0.2362 | 0.0027 | 1.32 |
| 73 | 3.02 | 0.0218 | 0.0651 | 0.1301 | 0.0022 | 2.37 |
| 74 | 3.02 | 0.0431 | 0.1312 | 0.2630 | 0.0016 | 1.20 |
| 75 | 3.04 | 0.0330 | 0.1006 | 0.2016 | 0.0015 | 1.56 |
| 76 | 3.05 | 0.0079 | 0.0231 | 0.0461 | 0.0010 | 6.60 |
| 77 | 3.07 | 0.0072 | 0.0212 | 0.0422 | 0.0009 | 7.23 |
| 78 | 3.08 | 0.0060 | 0.0175 | 0.0349 | 0.0011 | 8.56 |
| 79 | 3.09 | 0.0309 | 0.0928 | 0.1858 | 0.0027 | 1.67 |
| 80 | 3.15 | 0.0821 | 0.2473 | 0.4950 | 0.0016 | 0.639 |
| 81 | 3.17 | 0.0579 | 0.1758 | 0.3523 | 0.0014 | 0.898 |
| 82 | 3.21 | 0.1143 | 0.3466 | 0.6945 | 0.0010 | 0.458 |
| 83 | 3.29 | 0.0855 | 0.2596 | 0.5203 | 0.0007 | 0.611 |
| 84 | 3.40 | 0.1176 | 0.3528 | 0.7061 | 0.0011 | 0.450 |
| 85 | 3.53 | 0.0997 | 0.3020 | 0.6053 | 0.0005 | 0.526 |
| 86 | 3.63 | 0.1189 | 0.3608 | 0.7233 | 0.0020 | 0.439 |
| 87 | 3.74 | 0.1394 | 0.4137 | 0.8272 | 0.0006 | 0.384 |
| 88 | 3.86 | 0.1708 | 0.5200 | 1.0427 | 0.0022 | 0.305 |
| 89 | 3.92 | 0.1634 | 0.4745 | 0.9465 | 0.0005 | 0.335 |
| 90 | 4.02 | 0.1789 | 0.5330 | 1.0659 | 0.0036 | 0.297 |
| 91 | 4.31 | 0.1651 | 0.4932 | 0.9869 | 0.0007 | 0.322 |
| 92 | 4.45 | 0.1458 | 0.4330 | 0.8662 | 0.0037 | 0.364 |
| 93 | 4.85 | 0.1422 | 0.4248 | 0.8505 | 0.0009 | 0.374 |
| 94 | 4.93 | 0.1163 | 0.3387 | 0.6761 | 0.0009 | 0.469 |
| 95 | 5.01 | 0.1333 | 0.4013 | 0.8042 | 0.0017 | 0.395 |
| 96 | 5.11 | 0.1397 | 0.4241 | 0.8502 | 0.0020 | 0.373 |
| 97 | 5.18 | 0.2041 | 0.6140 | 1.2307 | 0.0226 | 0.250 |
| 98 | 5.51 | 0.1378 | 0.3939 | 0.7846 | 0.0000 | 0.404 |
| 99 | 5.68 | 0.1222 | 0.3565 | 0.7119 | 0.0119 | 0.432 |
| 100 | 6.00 | 0.1123 | 0.3298 | 0.6589 | 0.0351 | 0.436 |
| 101 | 6.18 | 0.1831 | 0.5290 | 1.0546 | 0.0158 | 0.292 |
| 102 | 6.42 | 0.1366 | 0.3872 | 0.7706 | 0.0079 | 0.403 |
| 103 | 7.15 | 0.1241 | 0.3371 | 0.6675 | 0.0103 | 0.458 |
| 104 | 7.49 | 0.1457 | 0.3885 | 0.7677 | 0.0159 | 0.394 |
| 105 | 7.87 | 0.2172 | 0.6028 | 1.1965 | 0.0000 | 0.264 |
| 106 | 8.31 | 0.1414 | 0.3685 | 0.7258 | 0.0226 | 0.407 |
| 107 | 8.58 | 0.2046 | 0.5284 | 1.0392 | 0.0916 | 0.257 |
| 108 | 8.97 | 0.1383 | 0.3456 | 0.6769 | 0.0408 | 0.412 |

Over the whole mesh at 300 K, with the branches numbered by frequency and the means weighted by heat capacity:

| Branch | Mean THz | Heat capacity (kJ/(m³ K)) | Mean speed (km/s) | Mean width (THz) | Particle conductivity (mW/(m K)) |
| --- | --- | --- | --- | --- | --- |
| 1 | 0.53 | 11.6 | 0.705 | 0.2386 | 20.7 |
| 2 | 0.73 | 11.7 | 0.732 | 0.0936 | 22.3 |
| 3 | 0.81 | 11.7 | 0.793 | 0.0795 | 17.5 |
| 4 | 0.86 | 11.7 | 0.823 | 0.0675 | 16.3 |
| 5 | 0.92 | 11.7 | 0.770 | 0.0770 | 9.6 |
| 6 | 0.98 | 11.7 | 0.966 | 0.0773 | 16.0 |
| 7 | 1.02 | 11.7 | 1.003 | 0.0611 | 25.1 |
| 8 | 1.06 | 11.7 | 0.888 | 0.0655 | 13.7 |
| 9 | 1.09 | 11.7 | 0.907 | 0.0672 | 13.8 |
| 10 | 1.13 | 11.7 | 0.743 | 0.0771 | 12.3 |
| 11 | 1.17 | 11.7 | 0.791 | 0.0791 | 10.6 |
| 12 | 1.21 | 11.7 | 0.766 | 0.0786 | 10.8 |
| 13 | 1.26 | 11.7 | 0.786 | 0.0755 | 8.4 |
| 14 | 1.29 | 11.7 | 0.701 | 0.0771 | 6.9 |
| 15 | 1.33 | 11.7 | 0.753 | 0.0831 | 7.4 |
| 16 | 1.37 | 11.7 | 0.728 | 0.0753 | 8.4 |
| 17 | 1.40 | 11.7 | 0.752 | 0.0727 | 7.5 |
| 18 | 1.44 | 11.7 | 0.796 | 0.0781 | 13.1 |
| 19 | 1.47 | 11.7 | 0.842 | 0.0790 | 14.2 |
| 20 | 1.51 | 11.7 | 0.796 | 0.0814 | 11.2 |
| 21 | 1.54 | 11.7 | 0.728 | 0.0831 | 7.7 |
| 22 | 1.57 | 11.7 | 0.664 | 0.0907 | 5.9 |
| 23 | 1.61 | 11.7 | 0.640 | 0.0811 | 5.4 |
| 24 | 1.64 | 11.7 | 0.616 | 0.0860 | 4.9 |
| 25 | 1.68 | 11.7 | 0.580 | 0.0835 | 4.4 |
| 26 | 1.71 | 11.7 | 0.608 | 0.0802 | 4.6 |
| 27 | 1.75 | 11.7 | 0.586 | 0.0811 | 3.7 |
| 28 | 1.78 | 11.7 | 0.587 | 0.0774 | 4.5 |
| 29 | 1.81 | 11.7 | 0.647 | 0.0742 | 5.6 |
| 30 | 1.84 | 11.7 | 0.680 | 0.0772 | 6.8 |
| 31 | 1.87 | 11.7 | 0.691 | 0.0757 | 5.6 |
| 32 | 1.89 | 11.7 | 0.660 | 0.0809 | 5.0 |
| 33 | 1.93 | 11.7 | 0.722 | 0.0885 | 6.9 |
| 34 | 1.96 | 11.7 | 0.727 | 0.0846 | 6.9 |
| 35 | 2.00 | 11.7 | 0.645 | 0.0903 | 5.7 |
| 36 | 2.04 | 11.7 | 0.589 | 0.0930 | 3.5 |
| 37 | 2.07 | 11.7 | 0.622 | 0.0935 | 5.9 |
| 38 | 2.11 | 11.7 | 0.539 | 0.0935 | 3.7 |
| 39 | 2.14 | 11.6 | 0.480 | 0.1242 | 2.6 |
| 40 | 2.18 | 11.6 | 0.437 | 0.1115 | 2.3 |
| 41 | 2.21 | 11.6 | 0.399 | 0.1043 | 2.1 |
| 42 | 2.25 | 11.6 | 0.348 | 0.1125 | 1.1 |
| 43 | 2.28 | 11.6 | 0.390 | 0.1171 | 1.9 |
| 44 | 2.31 | 11.6 | 0.325 | 0.1030 | 2.0 |
| 45 | 2.35 | 11.6 | 0.315 | 0.1014 | 1.0 |
| 46 | 2.38 | 11.6 | 0.349 | 0.1076 | 1.9 |
| 47 | 2.41 | 11.6 | 0.317 | 0.1088 | 1.0 |
| 48 | 2.44 | 11.6 | 0.328 | 0.1111 | 1.0 |
| 49 | 2.48 | 11.6 | 0.365 | 0.1218 | 1.0 |
| 50 | 2.51 | 11.6 | 0.469 | 0.0988 | 4.5 |
| 51 | 2.54 | 11.6 | 0.424 | 0.1266 | 1.9 |
| 52 | 2.57 | 11.6 | 0.412 | 0.1038 | 2.3 |
| 53 | 2.60 | 11.6 | 0.482 | 0.1062 | 2.3 |
| 54 | 2.62 | 11.6 | 0.453 | 0.1077 | 3.1 |
| 55 | 2.65 | 11.6 | 0.457 | 0.1021 | 3.0 |
| 56 | 2.67 | 11.6 | 0.421 | 0.1004 | 2.7 |
| 57 | 2.69 | 11.6 | 0.383 | 0.1231 | 1.7 |
| 58 | 2.71 | 11.6 | 0.362 | 0.0979 | 1.5 |
| 59 | 2.74 | 11.6 | 0.356 | 0.1075 | 1.0 |
| 60 | 2.76 | 11.6 | 0.311 | 0.1059 | 0.8 |
| 61 | 2.78 | 11.6 | 0.333 | 0.0978 | 1.2 |
| 62 | 2.80 | 11.6 | 0.371 | 0.0974 | 1.5 |
| 63 | 2.81 | 11.6 | 0.406 | 0.0925 | 2.0 |
| 64 | 2.83 | 11.6 | 0.407 | 0.0942 | 2.3 |
| 65 | 2.84 | 11.6 | 0.410 | 0.0936 | 2.4 |
| 66 | 2.86 | 11.6 | 0.364 | 0.0993 | 1.7 |
| 67 | 2.87 | 11.6 | 0.311 | 0.1105 | 1.1 |
| 68 | 2.89 | 11.6 | 0.262 | 0.0966 | 0.7 |
| 69 | 2.91 | 11.6 | 0.222 | 0.0881 | 0.5 |
| 70 | 2.92 | 11.6 | 0.226 | 0.0902 | 0.5 |
| 71 | 2.94 | 11.5 | 0.210 | 0.0903 | 0.4 |
| 72 | 2.96 | 11.5 | 0.199 | 0.1004 | 0.4 |
| 73 | 2.98 | 11.5 | 0.239 | 0.0837 | 0.9 |
| 74 | 2.99 | 11.5 | 0.212 | 0.0847 | 0.6 |
| 75 | 3.00 | 11.5 | 0.236 | 0.0850 | 1.5 |
| 76 | 3.02 | 11.5 | 0.157 | 0.0963 | 0.2 |
| 77 | 3.04 | 11.5 | 0.213 | 0.1123 | 0.4 |
| 78 | 3.06 | 11.5 | 0.222 | 0.1214 | 0.5 |
| 79 | 3.09 | 11.5 | 0.229 | 0.1521 | 0.4 |
| 80 | 3.12 | 11.5 | 0.294 | 0.1764 | 0.5 |
| 81 | 3.16 | 11.5 | 0.276 | 0.1848 | 0.5 |
| 82 | 3.20 | 11.5 | 0.325 | 0.1952 | 0.6 |
| 83 | 3.25 | 11.5 | 0.315 | 0.2255 | 0.4 |
| 84 | 3.31 | 11.5 | 0.440 | 0.2340 | 0.8 |
| 85 | 3.38 | 11.5 | 0.455 | 0.2422 | 0.7 |
| 86 | 3.45 | 11.5 | 0.472 | 0.2553 | 0.8 |
| 87 | 3.53 | 11.5 | 0.569 | 0.2794 | 1.0 |
| 88 | 3.64 | 11.4 | 0.399 | 0.4394 | 0.3 |
| 89 | 3.76 | 11.4 | 0.470 | 0.4069 | 0.6 |
| 90 | 3.91 | 11.4 | 0.320 | 0.4478 | 0.2 |
| 91 | 4.09 | 11.4 | 0.381 | 0.4094 | 0.3 |
| 92 | 4.36 | 11.3 | 0.361 | 0.4956 | 0.2 |
| 93 | 4.60 | 11.2 | 0.337 | 0.4595 | 0.2 |
| 94 | 4.67 | 11.2 | 0.290 | 0.4731 | 0.2 |
| 95 | 4.76 | 11.2 | 0.233 | 0.4437 | 0.2 |
| 96 | 5.00 | 11.2 | 0.421 | 0.4113 | 0.4 |
| 97 | 5.18 | 11.1 | 0.212 | 0.5131 | 0.1 |
| 98 | 5.37 | 11.1 | 0.317 | 0.4061 | 0.2 |
| 99 | 5.66 | 11.0 | 0.197 | 0.4058 | 0.1 |
| 100 | 5.89 | 10.9 | 0.282 | 0.3761 | 0.2 |
| 101 | 6.38 | 10.8 | 0.376 | 0.4747 | 0.3 |
| 102 | 6.67 | 10.7 | 0.612 | 0.4038 | 0.6 |
| 103 | 7.23 | 10.5 | 0.256 | 0.3528 | 0.1 |
| 104 | 7.52 | 10.4 | 0.231 | 0.4334 | 0.1 |
| 105 | 7.95 | 10.3 | 0.144 | 0.6914 | 0.0 |
| 106 | 8.30 | 10.2 | 0.198 | 0.4418 | 0.1 |
| 107 | 8.57 | 10.1 | 0.097 | 0.6972 | 0.0 |
| 108 | 8.92 | 10.0 | 0.179 | 0.3707 | 0.1 |

The heat capacity comes to 1.24 MJ/(m³ K), and the last column to 0.434 W/(m K). The mean mode moves at 0.47 km/s and has a width of 0.17 THz, against a mean spacing between branches of 9.02/108 = 0.084 THz. Weighted by the particle conductivity, the median speed is 1.18 km/s, the median lifetime 3.6 ps and the median mean free path 4.5 nm.

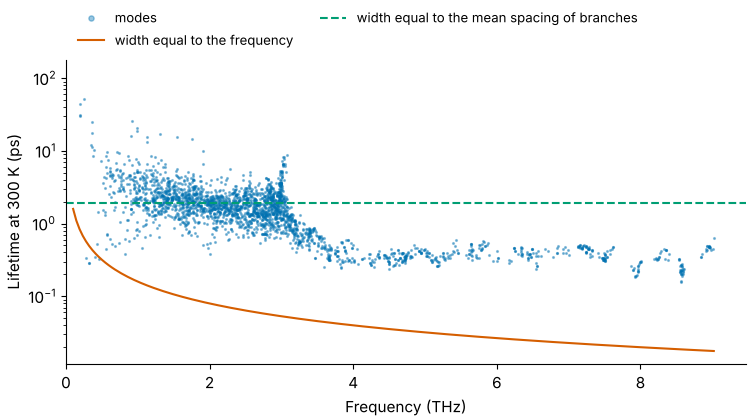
The lifetimes at 300 K of 2,500 modes of S9, picked at random from the mesh's distinct wave vectors. Modes below the dashed line overlap their neighbours, as do some above it where branches crowd. Below the solid line a mode would hardly oscillate, and 5 of those drawn lie there.

#### The conductivity

Conductivities are in W/(m K). x, y and z are the Cartesian axes in which the conventional cell's unit vectors are a = (1.000, 0.000, 0.000), b = (−0.005, 1.000, 0.000), c = (−0.026, −0.005, 1.000).

| T (K) | xx | yy | zz | yz | xz | xy | Mean as particles | Mean between branches | Mean in total | Width ÷ frequency, capped at 100%, mean by heat capacity |
| --- | --- | --- | --- | --- | --- | --- | --- | --- | --- | --- |
| 50 | 2.609 | 4.891 | 0.924 | 0.005 | −0.054 | 0.006 | 2.584 | 0.224 | 2.808 | 0.9% |
| 100 | 1.567 | 2.774 | 0.624 | 0.002 | −0.043 | 0.002 | 1.295 | 0.360 | 1.655 | 1.9% |
| 150 | 1.220 | 2.013 | 0.550 | 0.001 | −0.035 | 0.002 | 0.865 | 0.396 | 1.261 | 2.9% |
| 200 | 1.034 | 1.614 | 0.515 | 0.000 | −0.030 | 0.003 | 0.650 | 0.404 | 1.054 | 3.9% |
| 300 | 0.827 | 1.193 | 0.475 | −0.002 | −0.021 | 0.003 | 0.434 | 0.397 | 0.832 | 5.9% |
| 400 | 0.708 | 0.970 | 0.448 | −0.002 | −0.016 | 0.004 | 0.326 | 0.383 | 0.709 | 7.8% |
| 500 | 0.627 | 0.829 | 0.428 | −0.002 | −0.012 | 0.004 | 0.261 | 0.367 | 0.628 | 9.8% |
| 600 | 0.568 | 0.732 | 0.410 | −0.002 | −0.009 | 0.004 | 0.218 | 0.352 | 0.570 | 11.7% |
| 750 | 0.503 | 0.630 | 0.387 | −0.002 | −0.006 | 0.004 | 0.174 | 0.333 | 0.507 | 14.5% |
| 900 | 0.456 | 0.559 | 0.367 | −0.001 | −0.004 | 0.003 | 0.145 | 0.315 | 0.461 | 17.3% |

At 300 K the principal values are 0.473, 0.828 and 1.19, and the terms between branches give 48% of the mean. From 300 to 600 K the mean goes as T to the power −0.55, where particles with a classical heat capacity would give −1. The value at 50 K hangs on few modes, and is the least sure.

With the heat capacity C, the mean conductivity gives the diffusivity κ/C, which sets how fast a change of temperature spreads, and the effusivity √(κC), which sets how much heat a surface takes up.

| T (K) | κ (W/(m K)) | C (MJ/(m³ K)) | Diffusivity (mm²/s) | Effusivity (W √s/(m² K)) |
| --- | --- | --- | --- | --- |
| 100 | 1.66 | 1.06 | 1.56 | 1320 |
| 300 | 0.832 | 1.24 | 0.671 | 1020 |
| 600 | 0.570 | 1.26 | 0.451 | 850 |

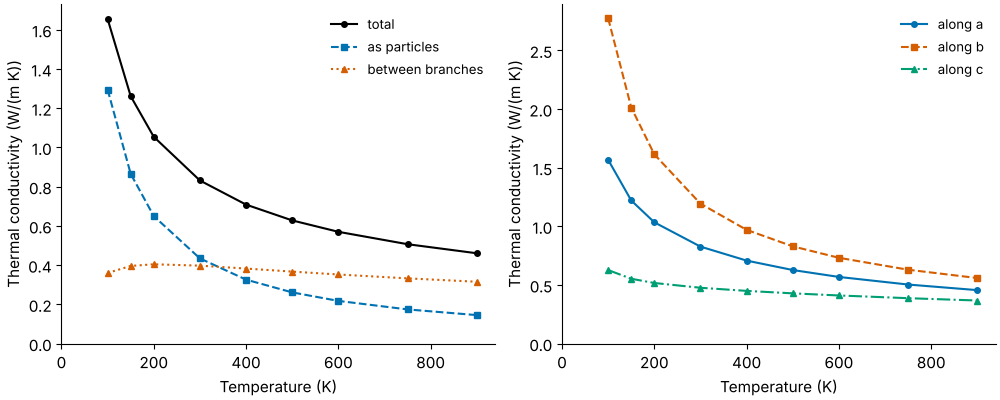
The lattice's thermal conductivity of S9, from the first run (on a mesh, with Lorentzian lines), as the mean over directions with its two parts (left), and in total along the conventional cell's axes (right).

#### Which phonons carry it

| Frequency (THz) | Particle conductivity at 300 K (mW/(m K)) |
| --- | --- |
| 0.00 to 0.45 | 39.9 |
| 0.45 to 0.90 | 70.3 |
| 0.90 to 1.35 | 107.2 |
| 1.35 to 1.80 | 95.1 |
| 1.80 to 2.26 | 58.5 |
| 2.26 to 2.71 | 32.9 |
| 2.71 to 3.16 | 21.2 |
| 3.16 to 3.61 | 4.5 |
| 3.61 to 4.06 | 1.5 |
| 4.06 to 4.51 | 0.3 |
| 4.51 to 4.96 | 0.7 |
| 4.96 to 5.41 | 0.4 |
| 5.41 to 5.86 | 0.2 |
| 5.86 to 6.32 | 0.2 |
| 6.32 to 6.77 | 0.6 |
| 6.77 to 7.22 | 0.3 |
| 7.22 to 7.67 | 0.2 |
| 7.67 to 8.12 | 0.0 |
| 8.12 to 8.57 | 0.1 |
| 8.57 to 9.02 | 0.1 |

| Mean free path up to (nm) | Share of the particle conductivity |
| --- | --- |
| 0.24 | 0.8% |
| 0.48 | 3.1% |
| 0.96 | 8.8% |
| 1.9 | 21.9% |
| 3.9 | 44.2% |
| 7.7 | 70.1% |
| 15 | 88.9% |
| 31 | 93.2% |

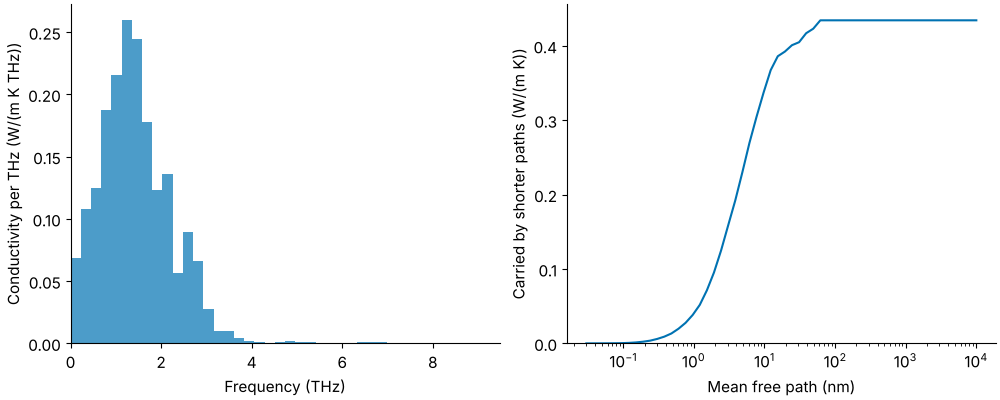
Which phonons of S9 carry the particle part of the conductivity at 300 K, by frequency (left) and accumulated over mean free path (right). Half of it comes from under 1.4 THz, and half from paths shorter than 4.5 nm.

Walls a distance L apart add a rate of about v/L to each mode. This is the mean conductivity with them, taking the terms between branches as unchanged, beside that of an isotopically pure crystal.

| T (K) | Large crystal | L = 10 nm | L = 30 nm | L = 100 nm | L = 1,000 nm | No isotopes |
| --- | --- | --- | --- | --- | --- | --- |
| 100 | 1.66 | 0.914 | 1.19 | 1.43 | 1.62 | 1.68 |
| 300 | 0.832 | 0.684 | 0.757 | 0.802 | 0.828 | 0.834 |
| 600 | 0.570 | 0.521 | 0.548 | 0.562 | 0.569 | 0.571 |

#### Convergence

At 300 K, as means over directions in W/(m K):

| Run | Wave vectors | Range of the constants (Å) | As particles | Between branches | Total |
| --- | --- | --- | --- | --- | --- |
| Main | 210 | 6.61 | 0.434 | 0.397 | 0.832 |
| Coarser mesh | 54 | 6.61 | 0.388 | 0.412 | 0.799 |
| Coarser mesh and shorter range | 54 | 5.42 | 0.426 | 0.414 | 0.840 |

The runs' differences give an error bar on the mean at 300 K. Where the finer mesh gives more, what a mesh misses is taken to go as its spacing.

| Source | Arithmetic | Change (W/(m K)) |
| --- | --- | --- |
| Mesh, carried on to an endless one | (0.832 − 0.799)/(∛(210/54) − 1) | 0.058 |
| Range of the constants | 0.840 − 0.799 | 0.041 |

The root of the sum of their squares is 0.071 W/(m K).

A finite mesh misses the longest sound waves, and relaxation times treat collisions that keep the crystal momentum as if they resisted the flow. Both tend to make the value too low, and leaving out four-phonon scattering and defects makes it too high.

### The polymorph's values

At 300 K the mean is 0.83 ± 0.07 W/(m K). That bar is the mean's alone, and covers the mesh and the range of the third-order constants, but those constants weren't tested against DFT for S9. It doesn't cover the harmonic supercell's size, four-phonon scattering, the shift of frequencies with temperature or defects, which may matter more.

At 300 K S9 conducts 0.827, 1.19 and 0.476 W/(m K) along its conventional axes a, b and c. Half of its particle part comes from mean free paths under 4.5 nm, and grains of 30 nm would bring the mean down to 0.757 W/(m K).

With the force constants interpolated between the supercell's own wave vectors, S9 has imaginary modes down to 0.03i THz, which are left out of any sum that meets them. They may be artefacts of that interpolation. In S9 40% of the rms force at 300 K isn't harmonic, so its values at that temperature and above are rough. No separate long-range electric term is added to the phonons, so the splitting of longitudinal from transverse optical modes is missing at Γ and rough near it. The values are for a perfect crystal, and assume that the phase survives at each temperature.



## Powder patterns and thermal motion of polymorph S9

DFT here is VASP in r²SCAN+rVV10.

The phonons here are calculated in the learned interatomic potential that was used for the structure search.

A powder pattern is how a laboratory would recognise the phase. The lines' places follow from the cell by Bragg's law, λ = 2d sin θ, and their strengths from the structure factor F = Σ f·exp(−2π² g·U·g)·exp(2πi g·r), summed over the atoms. Here g is the reciprocal vector of length 1/d, r an atom's place, U its tensor of mean square displacements, and f its scattering strength. For X-rays f starts at the atomic number and falls with sin θ/λ, and for neutrons it's a fixed length, which doesn't grow with the atomic number. Both come from standard tables for neutral, natural atoms. The wavelength is set to λ = 1.5406 Å (copper Kα₁) throughout.

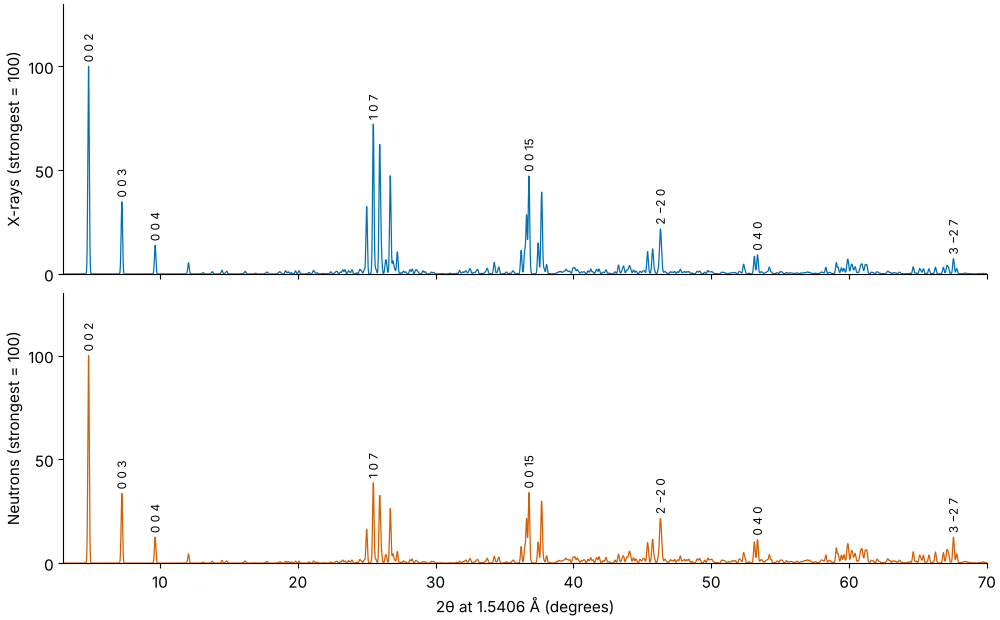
The calculated powder pattern of S9, for X-rays (top) and neutrons (bottom). Lines are given a full width of 0.12°, and some strong peaks are labelled, in the conventional cell of S9, by the reflection that adds the most at their top.

### Polymorph S9

DFT's static cell, in P1, has a = 4.737, b = 6.826 and c = 36.266 Å, with α = 90.2°, β = 91.3° and γ = 90.2°. The thermal strain comes from the learned potential's phonons in twelve strained cells. To first order it is the elastic compliance times Σ E·γ/V, where E is a mode's energy with its zero-point part, γ its Grüneisen tensor and V the volume. At 300 K that gives 0.73%, 0.54% and 0.99% along a, b and c. The cell then has a = 4.772, b = 6.863 and c = 36.626 Å, with α = 90.5°, β = 91.1° and γ = 89.9°, which is 2.3% larger in volume. The fractional coordinates are left as DFT's.

#### Thermal motion

An atom of mass m has U = Σ E·e·e*/(m·ω²), averaged over the mesh's wave vectors and summed over the branches, where E is a mode's energy with its zero-point part and e the atom's part of its eigenvector. These come from the learned potential's harmonic phonons, on a mesh of 16×12×2. A finite mesh misses a little of the longest waves' motion. At 300 K the distinct sites have the following, in Å², with B = 8π²U for the mean.

| Element and Wyckoff letter | x | y | z | Least U | Middle | Greatest | Mean U | B |
| --- | --- | --- | --- | --- | --- | --- | --- | --- |
| Cu a | 0.5029 | 0.5079 | 0.1361 | 0.0150 | 0.0207 | 0.0397 | 0.0251 | 1.98 |
| Cu a | 0.3606 | 0.0981 | 0.0590 | 0.0157 | 0.0279 | 0.0622 | 0.0353 | 2.78 |
| Cu a | 0.8641 | 0.2468 | 0.0703 | 0.0149 | 0.0195 | 0.0855 | 0.0400 | 3.16 |
| Cu a | 0.9320 | 0.0462 | 0.0109 | 0.0180 | 0.0208 | 0.0318 | 0.0235 | 1.86 |
| Cu a | 0.0086 | 0.5465 | 0.1084 | 0.0176 | 0.0237 | 0.0304 | 0.0239 | 1.89 |
| Cu a | 0.4567 | 0.7344 | 0.0829 | 0.0167 | 0.0233 | 0.0596 | 0.0332 | 2.62 |
| Cu a | 0.8529 | 0.5759 | 0.0404 | 0.0139 | 0.0271 | 0.0924 | 0.0445 | 3.51 |
| Cu a | 0.9495 | 0.8841 | 0.0755 | 0.0136 | 0.0202 | 0.0328 | 0.0222 | 1.75 |
| Se a | 0.2168 | 0.2388 | 0.1165 | 0.0136 | 0.0159 | 0.0382 | 0.0226 | 1.78 |
| Se a | 0.2410 | 0.7796 | 0.0250 | 0.0170 | 0.0184 | 0.0248 | 0.0201 | 1.58 |
| Se a | 0.7592 | 0.8077 | 0.1332 | 0.0147 | 0.0158 | 0.0280 | 0.0195 | 1.54 |
| Se a | 0.6044 | 0.3055 | 0.0159 | 0.0163 | 0.0181 | 0.0214 | 0.0186 | 1.47 |
| Br a | 0.9650 | 0.9928 | 0.8095 | 0.0279 | 0.0285 | 0.0308 | 0.0291 | 2.30 |
| Br a | 0.9490 | 0.9898 | 0.6743 | 0.0281 | 0.0285 | 0.0294 | 0.0287 | 2.26 |
| Br a | 0.4176 | 0.4761 | 0.2036 | 0.0209 | 0.0266 | 0.0463 | 0.0313 | 2.47 |
| Br a | 0.4134 | 0.4831 | 0.3368 | 0.0278 | 0.0286 | 0.0305 | 0.0290 | 2.29 |
| Br a | 0.9253 | 0.9873 | 0.5388 | 0.0282 | 0.0285 | 0.0292 | 0.0286 | 2.26 |
| Br a | 0.9672 | 0.9937 | 0.9427 | 0.0188 | 0.0275 | 0.0492 | 0.0318 | 2.51 |
| Br a | 0.4774 | 0.4913 | 0.7429 | 0.0282 | 0.0287 | 0.0302 | 0.0290 | 2.29 |
| Br a | 0.4481 | 0.4886 | 0.6072 | 0.0282 | 0.0286 | 0.0292 | 0.0287 | 2.26 |
| Br a | 0.8471 | 0.9811 | 0.2670 | 0.0264 | 0.0278 | 0.0343 | 0.0295 | 2.33 |
| Br a | 0.8940 | 0.9847 | 0.4032 | 0.0281 | 0.0284 | 0.0301 | 0.0289 | 2.28 |
| Br a | 0.4262 | 0.4861 | 0.4719 | 0.0280 | 0.0285 | 0.0293 | 0.0286 | 2.26 |
| Br a | 0.5198 | 0.4943 | 0.8790 | 0.0276 | 0.0279 | 0.0352 | 0.0302 | 2.39 |
| Rb a | 0.4111 | 0.9861 | 0.4710 | 0.0277 | 0.0279 | 0.0288 | 0.0281 | 2.22 |
| Rb a | 0.4587 | 0.9914 | 0.7418 | 0.0274 | 0.0279 | 0.0292 | 0.0282 | 2.22 |
| Rb a | 0.9124 | 0.4815 | 0.2693 | 0.0279 | 0.0291 | 0.0321 | 0.0297 | 2.35 |
| Rb a | 0.4382 | 0.9885 | 0.6065 | 0.0275 | 0.0280 | 0.0286 | 0.0280 | 2.21 |
| Rb a | 0.4688 | 0.9941 | 0.8769 | 0.0278 | 0.0289 | 0.0327 | 0.0298 | 2.35 |
| Rb a | 0.0493 | 0.4894 | 0.9467 | 0.0246 | 0.0286 | 0.0478 | 0.0337 | 2.66 |
| Rb a | 0.9177 | 0.4848 | 0.4042 | 0.0273 | 0.0278 | 0.0290 | 0.0280 | 2.21 |
| Rb a | 0.9614 | 0.4899 | 0.6749 | 0.0277 | 0.0281 | 0.0289 | 0.0282 | 2.23 |
| Rb a | 0.3745 | 0.9831 | 0.3352 | 0.0270 | 0.0277 | 0.0308 | 0.0285 | 2.25 |
| Rb a | 0.9361 | 0.4873 | 0.5394 | 0.0275 | 0.0279 | 0.0285 | 0.0280 | 2.21 |
| Rb a | 0.3104 | 0.9778 | 0.1986 | 0.0234 | 0.0272 | 0.0411 | 0.0306 | 2.41 |
| Rb a | 0.9953 | 0.4930 | 0.8107 | 0.0275 | 0.0280 | 0.0310 | 0.0288 | 2.28 |

| T (K) | Mean U of Cu | Mean U of Se | Mean U of Br | Mean U of Rb |
| --- | --- | --- | --- | --- |
| 0 | 0.0032 | 0.0022 | 0.0033 | 0.0032 |
| 100 | 0.0108 | 0.0071 | 0.0103 | 0.0101 |
| 200 | 0.0208 | 0.0136 | 0.0198 | 0.0196 |
| 300 | 0.0310 | 0.0202 | 0.0294 | 0.0291 |
| 400 | 0.0412 | 0.0268 | 0.0392 | 0.0388 |
| 600 | 0.0616 | 0.0401 | 0.0586 | 0.0580 |
| 900 | 0.0923 | 0.0601 | 0.0879 | 0.0870 |

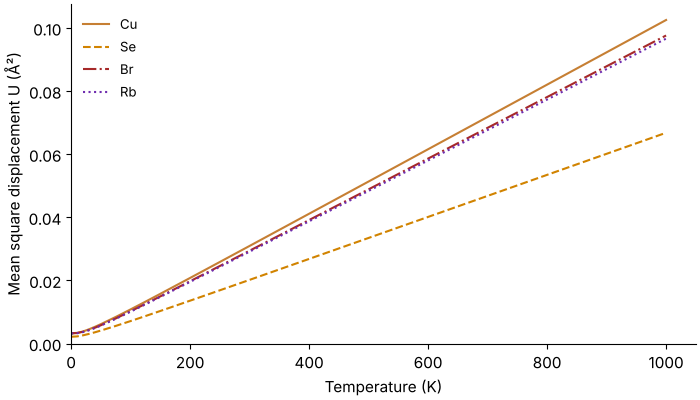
The harmonic mean square displacement along one direction in S9, averaged over directions and over each element's atoms. What remains at 0 K is zero-point motion.

#### The strongest X-ray line, worked through

For 0 0 2, d = 18.3091 Å, so 2θ = 4.82° and sin θ/λ = 0.0273 per Å. Each element's sum is over its atoms in the calculated cell of 36, and holds their phases and thermal factors.

| Element | f (electrons) | Sum, real part | Imaginary part |
| --- | --- | --- | --- |
| Cu | 28.82 | 4.385 | 5.704 |
| Se | 33.77 | 1.933 | 2.494 |
| Br | 34.78 | −1.390 | −1.820 |
| Rb | 36.65 | −1.340 | −1.753 |

Adding f times each sum gives |F| = 153.4 electrons. The line's strength is |F|² times the number of equivalent reflections, 2, times the Lorentz and polarisation factor (1 + cos²2θ)/(sin²θ·cos θ) = 1126.9. Neutrons have the same form without the factor 1 + cos²2θ.

#### Lines

From 2θ = 3.1° to 70°, 165 distinct reflections reach 1% of the strongest for X-rays or for neutrons. These are the 150 strongest. Reflections that overlap are listed apart.

| h k l | d (Å) | 2θ (°) | Equivalents | X-ray F (electrons) | X-ray strength (strongest = 100) | Neutron F (fm) | Neutron strength (strongest = 100) |
| --- | --- | --- | --- | --- | --- | --- | --- |
| 0 0 2 | 18.3091 | 4.82 | 2 | 153.4 | 100.0 | 49.5 | 100.0 |
| 0 0 3 | 12.2061 | 7.24 | 2 | 135.9 | 34.8 | 42.9 | 33.5 |
| 0 0 4 | 9.1545 | 9.65 | 2 | 114.3 | 13.8 | 34.9 | 12.5 |
| 0 0 5 | 7.3236 | 12.08 | 2 | 89.7 | 5.4 | 26.0 | 4.4 |
| 0 0 6 | 6.1030 | 14.50 | 2 | 62.2 | 1.8 | 16.6 | 1.3 |
| 0 1 3 | 5.9609 | 14.85 | 2 | 54.0 | 1.3 | 15.8 | 1.1 |
| 0 1 4 | 5.4694 | 16.19 | 2 | 57.4 | 1.2 | 17.1 | 1.1 |
| 1 0 −2 | 4.6384 | 19.12 | 2 | 77.7 | 1.6 | 18.6 | 0.9 |
| 1 0 −3 | 4.4724 | 19.84 | 2 | 78.4 | 1.5 | 19.5 | 0.9 |
| 1 0 3 | 4.4158 | 20.09 | 2 | 80.9 | 1.6 | 19.8 | 0.9 |
| 1 0 4 | 4.1989 | 21.14 | 2 | 89.1 | 1.7 | 20.9 | 1.0 |
| 1 0 5 | 3.9638 | 22.41 | 2 | 75.7 | 1.1 | 17.3 | 0.6 |
| 1 −1 2 | 3.8198 | 23.27 | 2 | 88.9 | 1.4 | 23.8 | 1.0 |
| 1 0 −6 | 3.7937 | 23.43 | 2 | 105.8 | 1.9 | 21.6 | 0.8 |
| 1 1 −3 | 3.7546 | 23.68 | 2 | 91.8 | 1.4 | 25.4 | 1.1 |
| 1 −1 3 | 3.7161 | 23.93 | 2 | 100.0 | 1.6 | 26.6 | 1.2 |
| 1 1 −4 | 3.6303 | 24.50 | 2 | 115.9 | 2.1 | 31.8 | 1.7 |
| −1 1 4 | 3.6134 | 24.62 | 2 | 94.8 | 1.4 | 25.6 | 1.1 |
| 1 −1 4 | 3.5855 | 24.81 | 2 | 100.5 | 1.5 | 26.9 | 1.2 |
| 1 0 −7 | 3.5587 | 25.00 | 2 | 464.7 | 32.4 | 101.5 | 16.3 |
| 1 0 7 | 3.4927 | 25.48 | 2 | 698.6 | 70.4 | 156.6 | 37.4 |
| 1 1 −5 | 3.4856 | 25.53 | 2 | 138.2 | 2.7 | 37.5 | 2.1 |
| −1 1 5 | 3.4679 | 25.67 | 2 | 128.4 | 2.3 | 34.8 | 1.8 |
| 0 2 0 | 3.4313 | 25.95 | 2 | 654.0 | 59.4 | 144.5 | 30.7 |
| 0 2 −1 | 3.4189 | 26.04 | 2 | 245.6 | 8.3 | 57.0 | 4.7 |
| 0 2 1 | 3.4137 | 26.08 | 2 | 177.9 | 4.3 | 41.1 | 2.5 |
| 0 2 −2 | 3.3776 | 26.37 | 2 | 199.9 | 5.4 | 47.5 | 3.2 |
| 0 2 2 | 3.3675 | 26.45 | 2 | 169.7 | 3.8 | 39.4 | 2.2 |
| 1 0 −8 | 3.3345 | 26.71 | 2 | 583.6 | 44.5 | 131.9 | 24.2 |
| 1 1 −6 | 3.3291 | 26.76 | 2 | 154.1 | 3.1 | 41.3 | 2.4 |
| −1 1 6 | 3.3112 | 26.90 | 2 | 155.5 | 3.1 | 42.3 | 2.5 |
| 0 2 −3 | 3.3104 | 26.91 | 2 | 152.3 | 3.0 | 37.6 | 1.9 |
| 0 2 3 | 3.2961 | 27.03 | 2 | 138.7 | 2.5 | 32.8 | 1.5 |
| 1 0 8 | 3.2725 | 27.23 | 2 | 278.3 | 9.7 | 61.2 | 5.0 |
| 0 2 −4 | 3.2218 | 27.67 | 2 | 102.1 | 1.3 | 27.0 | 1.0 |
| 1 1 −7 | 3.1679 | 28.15 | 2 | 131.6 | 2.0 | 35.9 | 1.6 |
| −1 1 7 | 3.1505 | 28.30 | 2 | 141.9 | 2.3 | 39.9 | 2.0 |
| 1 −1 7 | 3.1183 | 28.60 | 2 | 104.0 | 1.2 | 24.1 | 0.7 |
| 1 0 9 | 3.0676 | 29.09 | 2 | 118.1 | 1.5 | 25.5 | 0.8 |
| 0 0 12 | 3.0515 | 29.24 | 2 | 101.0 | 1.1 | 23.7 | 0.7 |
| 0 0 13 | 2.8168 | 31.74 | 2 | 135.7 | 1.7 | 30.2 | 0.9 |
| 1 2 3 | 2.7074 | 33.06 | 2 | 140.6 | 1.6 | 39.2 | 1.4 |
| 1 2 4 | 2.6538 | 33.75 | 2 | 170.8 | 2.3 | 47.2 | 2.0 |
| 0 0 14 | 2.6156 | 34.26 | 2 | 258.9 | 5.1 | 58.2 | 3.0 |
| 1 0 −12 | 2.5929 | 34.56 | 2 | 122.3 | 1.1 | 33.6 | 1.0 |
| 1 2 5 | 2.5902 | 34.60 | 2 | 177.2 | 2.4 | 49.0 | 2.1 |
| 1 2 6 | 2.5189 | 35.61 | 2 | 130.8 | 1.2 | 37.2 | 1.1 |
| 1 2 −7 | 2.4785 | 36.21 | 2 | 408.1 | 11.3 | 100.8 | 8.0 |
| −1 2 7 | 2.4618 | 36.47 | 2 | 398.9 | 10.6 | 93.5 | 6.8 |
| 1 −2 7 | 2.4531 | 36.60 | 2 | 648.9 | 27.9 | 165.5 | 21.1 |
| 1 2 7 | 2.4423 | 36.77 | 2 | 537.8 | 19.0 | 128.1 | 12.6 |
| 0 0 15 | 2.4412 | 36.79 | 2 | 656.4 | 28.2 | 166.4 | 21.2 |
| 1 2 −8 | 2.3999 | 37.44 | 2 | 482.3 | 14.7 | 115.5 | 9.9 |
| 2 0 0 | 2.3856 | 37.68 | 2 | 551.7 | 18.9 | 143.2 | 15.0 |
| 2 0 −1 | 2.3835 | 37.71 | 2 | 321.7 | 6.4 | 72.0 | 3.8 |
| −1 2 8 | 2.3829 | 37.72 | 2 | 519.4 | 16.7 | 131.7 | 12.7 |
| 1 −2 8 | 2.3739 | 37.87 | 2 | 187.9 | 2.2 | 37.6 | 1.0 |
| 1 2 8 | 2.3624 | 38.06 | 2 | 270.2 | 4.4 | 69.0 | 3.4 |
| −1 2 9 | 2.3020 | 39.10 | 2 | 137.8 | 1.1 | 37.8 | 1.0 |
| 1 −1 13 | 2.2749 | 39.58 | 2 | 131.7 | 1.0 | 41.5 | 1.2 |
| 1 1 13 | 2.2660 | 39.75 | 2 | 130.6 | 0.9 | 42.3 | 1.2 |
| 2 1 0 | 2.2544 | 39.96 | 2 | 169.7 | 1.6 | 47.7 | 1.5 |
| 2 1 1 | 2.2474 | 40.09 | 2 | 155.6 | 1.3 | 45.3 | 1.3 |
| 2 0 −6 | 2.2362 | 40.30 | 2 | 137.0 | 1.0 | 42.8 | 1.2 |
| 1 1 −14 | 2.1963 | 41.06 | 2 | 138.6 | 1.0 | 44.8 | 1.3 |
| 2 0 −7 | 2.1862 | 41.26 | 2 | 136.7 | 0.9 | 43.2 | 1.2 |
| 0 2 −13 | 2.1860 | 41.27 | 2 | 148.6 | 1.1 | 41.0 | 1.0 |
| 1 −1 14 | 2.1641 | 41.70 | 2 | 148.1 | 1.1 | 46.4 | 1.3 |
| 1 2 −11 | 2.1562 | 41.86 | 2 | 147.8 | 1.1 | 46.1 | 1.3 |
| 1 1 14 | 2.1558 | 41.87 | 2 | 148.2 | 1.1 | 47.9 | 1.4 |
| 1 −2 11 | 2.1310 | 42.38 | 2 | 158.0 | 1.2 | 53.8 | 1.7 |
| 2 1 6 | 2.1008 | 43.02 | 2 | 131.2 | 0.8 | 44.1 | 1.1 |
| 1 1 −15 | 2.0913 | 43.23 | 2 | 133.5 | 0.8 | 46.5 | 1.2 |
| 0 2 −14 | 2.0885 | 43.29 | 2 | 280.5 | 3.6 | 76.2 | 3.3 |
| 1 2 −12 | 2.0766 | 43.55 | 2 | 156.6 | 1.1 | 49.4 | 1.4 |
| 0 2 14 | 2.0719 | 43.65 | 2 | 274.6 | 3.4 | 71.5 | 2.9 |
| 2 1 7 | 2.0551 | 44.03 | 2 | 135.5 | 0.8 | 46.2 | 1.2 |
| 1 3 −2 | 2.0545 | 44.04 | 2 | 141.7 | 0.9 | 47.4 | 1.2 |
| 1 1 15 | 2.0538 | 44.06 | 2 | 139.0 | 0.8 | 47.3 | 1.2 |
| 1 −2 12 | 2.0522 | 44.09 | 2 | 184.7 | 1.5 | 61.3 | 2.1 |
| 0 1 17 | 2.0503 | 44.13 | 2 | 132.1 | 0.8 | 44.6 | 1.1 |
| 1 3 −3 | 2.0403 | 44.36 | 2 | 159.2 | 1.1 | 53.4 | 1.6 |
| −1 3 3 | 2.0329 | 44.53 | 2 | 139.2 | 0.8 | 46.7 | 1.2 |
| 1 3 −4 | 2.0202 | 44.83 | 2 | 166.6 | 1.2 | 56.4 | 1.7 |
| −1 3 4 | 2.0114 | 45.03 | 2 | 147.1 | 0.9 | 50.1 | 1.3 |
| 2 1 8 | 2.0062 | 45.16 | 2 | 139.0 | 0.8 | 47.5 | 1.2 |
| 0 2 −15 | 1.9970 | 45.38 | 2 | 475.4 | 9.3 | 120.9 | 7.7 |
| 1 3 −5 | 1.9947 | 45.43 | 2 | 163.9 | 1.1 | 56.4 | 1.7 |
| 1 1 −16 | 1.9941 | 45.45 | 2 | 149.7 | 0.9 | 50.8 | 1.4 |
| −1 3 5 | 1.9847 | 45.67 | 2 | 147.7 | 0.9 | 51.3 | 1.4 |
| 0 2 15 | 1.9814 | 45.75 | 2 | 526.1 | 11.1 | 140.8 | 10.3 |
| 1 −2 13 | 1.9758 | 45.89 | 2 | 186.1 | 1.4 | 61.5 | 2.0 |
| 1 3 −6 | 1.9645 | 46.17 | 2 | 153.5 | 0.9 | 53.7 | 1.5 |
| 2 2 0 | 1.9601 | 46.28 | 2 | 517.8 | 10.5 | 144.5 | 10.6 |
| 2 2 −1 | 1.9595 | 46.30 | 2 | 288.7 | 3.3 | 74.1 | 2.8 |
| 2 −2 0 | 1.9573 | 46.35 | 2 | 517.5 | 10.5 | 140.9 | 10.1 |
| −2 2 1 | 1.9557 | 46.39 | 2 | 236.9 | 2.2 | 57.8 | 1.7 |
| −1 3 6 | 1.9535 | 46.45 | 2 | 147.8 | 0.9 | 51.8 | 1.4 |
| 0 1 18 | 1.9461 | 46.63 | 2 | 138.0 | 0.7 | 47.4 | 1.1 |
| 1 3 −7 | 1.9302 | 47.04 | 2 | 135.7 | 0.7 | 48.4 | 1.2 |
| −1 3 7 | 1.9184 | 47.35 | 2 | 153.5 | 0.9 | 53.5 | 1.4 |
| 1 1 −17 | 1.9041 | 47.73 | 2 | 137.0 | 0.7 | 47.8 | 1.1 |
| 1 −2 14 | 1.9021 | 47.78 | 2 | 165.5 | 1.0 | 54.9 | 1.5 |
| 2 −2 5 | 1.8859 | 48.21 | 2 | 144.5 | 0.7 | 49.3 | 1.2 |
| −1 3 8 | 1.8801 | 48.37 | 2 | 152.0 | 0.8 | 52.8 | 1.3 |
| 2 −2 6 | 1.8581 | 48.98 | 2 | 154.0 | 0.8 | 53.6 | 1.3 |
| 2 −2 7 | 1.8268 | 49.88 | 2 | 150.4 | 0.7 | 53.3 | 1.3 |
| 0 2 −18 | 1.7563 | 52.03 | 2 | 166.6 | 0.8 | 53.8 | 1.2 |
| 2 0 14 | 1.7463 | 52.35 | 2 | 368.4 | 4.0 | 99.8 | 4.1 |
| 2 0 −15 | 1.7225 | 53.13 | 2 | 537.5 | 8.3 | 156.6 | 9.9 |
| 0 4 0 | 1.7156 | 53.36 | 2 | 536.6 | 8.2 | 154.8 | 9.6 |
| 2 0 15 | 1.6904 | 54.22 | 2 | 321.0 | 2.8 | 92.9 | 3.4 |
| 1 0 −22 | 1.5808 | 58.32 | 2 | 356.2 | 2.9 | 99.4 | 3.4 |
| 1 0 22 | 1.5625 | 59.08 | 2 | 472.9 | 5.0 | 139.5 | 6.7 |
| 2 −2 14 | 1.5591 | 59.22 | 2 | 340.7 | 2.6 | 99.7 | 3.4 |
| 2 2 14 | 1.5536 | 59.45 | 2 | 359.2 | 2.9 | 104.4 | 3.7 |
| 1 4 −7 | 1.5495 | 59.62 | 2 | 288.9 | 1.8 | 85.7 | 2.5 |
| 2 2 −15 | 1.5437 | 59.87 | 2 | 394.7 | 3.4 | 113.2 | 4.3 |
| 1 −4 7 | 1.5426 | 59.92 | 2 | 376.0 | 3.1 | 108.9 | 4.0 |
| −1 4 7 | 1.5413 | 59.97 | 2 | 336.5 | 2.5 | 98.3 | 3.2 |
| 1 4 7 | 1.5372 | 60.15 | 2 | 384.1 | 3.2 | 107.6 | 3.9 |
| −2 2 15 | 1.5351 | 60.24 | 2 | 412.4 | 3.7 | 120.2 | 4.8 |
| 3 0 6 | 1.5320 | 60.37 | 2 | 233.4 | 1.2 | 71.5 | 1.7 |
| 1 4 −8 | 1.5300 | 60.46 | 2 | 357.2 | 2.7 | 102.8 | 3.5 |
| 1 −4 8 | 1.5225 | 60.79 | 2 | 261.1 | 1.4 | 78.4 | 2.0 |
| −1 4 8 | 1.5212 | 60.85 | 2 | 322.1 | 2.2 | 95.1 | 3.0 |
| 2 −2 15 | 1.5192 | 60.94 | 2 | 304.5 | 2.0 | 90.6 | 2.7 |
| 1 0 −23 | 1.5188 | 60.95 | 2 | 311.7 | 2.0 | 95.5 | 3.0 |
| 1 4 8 | 1.5165 | 61.06 | 2 | 217.3 | 1.0 | 70.5 | 1.6 |
| 3 0 7 | 1.5138 | 61.18 | 2 | 353.4 | 2.6 | 103.8 | 3.5 |
| 2 2 15 | 1.5136 | 61.18 | 2 | 274.1 | 1.6 | 82.6 | 2.2 |
| 3 0 −8 | 1.5112 | 61.29 | 2 | 431.1 | 3.9 | 130.4 | 5.5 |
| 2 2 −16 | 1.5038 | 61.63 | 2 | 199.6 | 0.8 | 61.4 | 1.2 |
| 3 −1 7 | 1.4785 | 62.80 | 2 | 187.0 | 0.7 | 59.4 | 1.1 |
| 1 2 −22 | 1.4404 | 64.66 | 2 | 393.4 | 2.9 | 122.8 | 4.5 |
| −1 2 22 | 1.4313 | 65.12 | 2 | 363.6 | 2.4 | 107.0 | 3.4 |
| 0 4 14 | 1.4292 | 65.23 | 2 | 245.3 | 1.1 | 73.9 | 1.6 |
| 1 −2 22 | 1.4259 | 65.40 | 2 | 353.6 | 2.3 | 105.6 | 3.3 |
| 1 2 22 | 1.4181 | 65.80 | 2 | 362.8 | 2.3 | 109.8 | 3.5 |
| 0 4 −15 | 1.4092 | 66.27 | 2 | 421.3 | 3.1 | 131.3 | 5.0 |
| 0 4 15 | 1.3982 | 66.86 | 2 | 362.4 | 2.3 | 112.7 | 3.6 |
| 2 4 0 | 1.3939 | 67.10 | 2 | 305.0 | 1.6 | 94.3 | 2.5 |
| 2 4 −1 | 1.3938 | 67.10 | 2 | 279.9 | 1.3 | 85.6 | 2.1 |
| 2 −4 0 | 1.3919 | 67.21 | 2 | 334.0 | 1.9 | 102.5 | 3.0 |
| −2 4 1 | 1.3911 | 67.25 | 2 | 232.4 | 0.9 | 71.2 | 1.4 |
| 3 −2 7 | 1.3855 | 67.56 | 2 | 405.2 | 2.8 | 133.1 | 5.0 |
| 3 2 −8 | 1.3851 | 67.58 | 2 | 356.7 | 2.1 | 110.2 | 3.4 |
| −1 2 23 | 1.3846 | 67.61 | 2 | 221.6 | 0.8 | 70.1 | 1.4 |
| 3 2 7 | 1.3845 | 67.61 | 2 | 354.7 | 2.1 | 111.3 | 3.5 |
| −3 2 8 | 1.3809 | 67.81 | 2 | 374.0 | 2.3 | 118.6 | 3.9 |

### Limits

As a test, six supercells were drawn from the harmonic phonons' own distribution of displacements, with zero-point motion. This is the rms force that the harmonic constants miss in them, as a share of the whole, at the first of 100, 300 and 600 K where it passes 40%. The test's supercell is smaller than the phonons', and has harmonic constants of its own. A large share need not shift an element's mean frequency much.

| T (K) | All atoms of S9 | Cu | Se | Br | Rb |
| --- | --- | --- | --- | --- | --- |
| 300 | 40% | 46% | 33% | 38% | 36% |

Texture, absorption, anomalous scattering and diffuse scattering are left out. With the force constants interpolated between the supercell's own wave vectors, S9 has imaginary modes down to 0.03i THz, which are left out of any sum that meets them. They may be artefacts of that interpolation. In S9 40% of the rms force at 300 K isn't harmonic, so its values at that temperature and above are rough. No separate long-range electric term is added to the phonons, so the splitting of longitudinal from transverse optical modes is missing at Γ and rough near it.

## Local structure and the atoms' vibrations of polymorph S9

The phonons here are calculated in the learned interatomic potential that was used for the structure search.

Total scattering and X-ray absorption fine structure see distances between atoms, blurred by vibration. Neighbours tend to move together, so the blur is less than their separate motions would give. For two atoms joined by the unit vector d, the mean square relative displacement is σ² = d·U₁·d + d·U₂·d − 2⟨(d·u₁)(d·u₂)⟩, where U is an atom's own mean square displacement and the last term is summed over all the phonons with their phases.

### Polymorph S9

The phonons are the learned potential's, from a supercell of 1512 atoms and a mesh of 16×12×2 wave vectors. Distances are those of its static structure, with no thermal expansion.

#### Near contacts

Each row is a set of contacts that symmetry makes equal, in the first shell of its two elements. Two elements are listed if their shortest distance is within 1.25 times the larger of their nearest-neighbour distances. A shell ends at the widest gap in their distances that begins within 1.35 times the shortest. σ² is in Å². The last column is the share of the two atoms' separate motion at 300 K that their moving together removes.

| Pair | Length (Å) | In the primitive cell | σ² at 20 K | σ² at 100 K | σ² at 200 K | σ² at 300 K | σ² at 450 K | σ² at 600 K | Correlation |
| --- | --- | --- | --- | --- | --- | --- | --- | --- | --- |
| Cu–Cu | 2.527 | 1 | 0.0034 | 0.0046 | 0.0076 | 0.0109 | 0.0160 | 0.0212 | 78% |
| Cu–Cu | 2.534 | 1 | 0.0034 | 0.0048 | 0.0080 | 0.0115 | 0.0169 | 0.0223 | 70% |
| Cu–Cu | 2.542 | 1 | 0.0033 | 0.0047 | 0.0078 | 0.0112 | 0.0164 | 0.0218 | 64% |
| Cu–Cu | 2.549 | 1 | 0.0035 | 0.0049 | 0.0080 | 0.0115 | 0.0169 | 0.0224 | 75% |
| Cu–Cu | 2.555 | 1 | 0.0034 | 0.0046 | 0.0075 | 0.0108 | 0.0159 | 0.0210 | 74% |
| Cu–Cu | 2.566 | 1 | 0.0036 | 0.0051 | 0.0085 | 0.0122 | 0.0179 | 0.0237 | 70% |
| Cu–Cu | 2.569 | 1 | 0.0038 | 0.0059 | 0.0101 | 0.0147 | 0.0217 | 0.0288 | 65% |
| Cu–Cu | 2.610 | 1 | 0.0040 | 0.0059 | 0.0101 | 0.0147 | 0.0217 | 0.0287 | 72% |
| Cu–Cu | 2.615 | 1 | 0.0039 | 0.0058 | 0.0098 | 0.0143 | 0.0210 | 0.0279 | 66% |
| Cu–Cu | 2.622 | 1 | 0.0045 | 0.0086 | 0.0155 | 0.0228 | 0.0338 | 0.0449 | 57% |
| Cu–Cu | 2.636 | 1 | 0.0047 | 0.0079 | 0.0141 | 0.0206 | 0.0305 | 0.0405 | 82% |
| Cu–Cu | 2.647 | 1 | 0.0044 | 0.0073 | 0.0129 | 0.0188 | 0.0279 | 0.0370 | 63% |
| Cu–Cu | 2.651 | 1 | 0.0043 | 0.0076 | 0.0135 | 0.0197 | 0.0292 | 0.0387 | 54% |
| Cu–Cu | 2.679 | 1 | 0.0048 | 0.0084 | 0.0151 | 0.0222 | 0.0329 | 0.0437 | 55% |
| Cu–Cu | 2.679 | 1 | 0.0053 | 0.0121 | 0.0224 | 0.0332 | 0.0494 | 0.0657 | 55% |
| Cu–Cu | 2.698 | 1 | 0.0047 | 0.0090 | 0.0163 | 0.0240 | 0.0356 | 0.0473 | 46% |
| Cu–Cu | 2.728 | 1 | 0.0058 | 0.0111 | 0.0203 | 0.0300 | 0.0446 | 0.0593 | 54% |
| Cu–Cu | 2.765 | 1 | 0.0059 | 0.0117 | 0.0216 | 0.0319 | 0.0475 | 0.0631 | 34% |
| Cu–Cu | 2.770 | 1 | 0.0062 | 0.0130 | 0.0242 | 0.0358 | 0.0534 | 0.0710 | 57% |
| Cu–Cu | 2.795 | 1 | 0.0072 | 0.0167 | 0.0315 | 0.0467 | 0.0697 | 0.0928 | 54% |
| Cu–Cu | 3.117 | 1 | 0.0052 | 0.0114 | 0.0212 | 0.0313 | 0.0465 | 0.0619 | 28% |
| Cu–Cu | 3.361 | 1 | 0.0067 | 0.0176 | 0.0334 | 0.0496 | 0.0740 | 0.0985 | 25% |
| Cu–Cu | 3.391 | 1 | 0.0067 | 0.0181 | 0.0345 | 0.0512 | 0.0765 | 0.1018 | 29% |
| Cu–Cu | 3.393 | 1 | 0.0101 | 0.0307 | 0.0596 | 0.0889 | 0.1330 | 0.1771 | −12% |
| Cu–Cu | 3.399 | 1 | 0.0058 | 0.0133 | 0.0249 | 0.0368 | 0.0549 | 0.0730 | 20% |
| Cu–Cu | 3.407 | 1 | 0.0127 | 0.0427 | 0.0837 | 0.1250 | 0.1871 | 0.2493 | −15% |
| Cu–Se | 2.315 | 1 | 0.0020 | 0.0022 | 0.0031 | 0.0042 | 0.0060 | 0.0078 | 88% |
| Cu–Se | 2.324 | 1 | 0.0021 | 0.0024 | 0.0035 | 0.0048 | 0.0068 | 0.0090 | 90% |
| Cu–Se | 2.332 | 1 | 0.0020 | 0.0023 | 0.0032 | 0.0044 | 0.0063 | 0.0083 | 88% |
| Cu–Se | 2.333 | 1 | 0.0021 | 0.0024 | 0.0033 | 0.0046 | 0.0065 | 0.0086 | 87% |
| Cu–Se | 2.335 | 1 | 0.0021 | 0.0024 | 0.0034 | 0.0047 | 0.0068 | 0.0089 | 88% |
| Cu–Se | 2.339 | 1 | 0.0022 | 0.0027 | 0.0040 | 0.0055 | 0.0080 | 0.0105 | 86% |
| Cu–Se | 2.348 | 1 | 0.0022 | 0.0027 | 0.0040 | 0.0055 | 0.0080 | 0.0105 | 89% |
| Cu–Se | 2.351 | 1 | 0.0021 | 0.0026 | 0.0037 | 0.0052 | 0.0074 | 0.0098 | 85% |
| Cu–Se | 2.359 | 1 | 0.0021 | 0.0025 | 0.0035 | 0.0049 | 0.0070 | 0.0092 | 86% |
| Cu–Se | 2.361 | 1 | 0.0022 | 0.0026 | 0.0037 | 0.0051 | 0.0073 | 0.0096 | 87% |
| Cu–Se | 2.391 | 1 | 0.0024 | 0.0029 | 0.0043 | 0.0060 | 0.0086 | 0.0114 | 84% |
| Cu–Se | 2.393 | 1 | 0.0024 | 0.0029 | 0.0044 | 0.0061 | 0.0089 | 0.0117 | 80% |
| Cu–Se | 2.394 | 1 | 0.0025 | 0.0032 | 0.0049 | 0.0069 | 0.0101 | 0.0133 | 90% |
| Cu–Se | 2.402 | 1 | 0.0024 | 0.0030 | 0.0045 | 0.0063 | 0.0091 | 0.0120 | 83% |
| Cu–Se | 2.403 | 1 | 0.0025 | 0.0031 | 0.0047 | 0.0066 | 0.0097 | 0.0127 | 79% |
| Cu–Se | 2.418 | 1 | 0.0026 | 0.0034 | 0.0053 | 0.0075 | 0.0109 | 0.0145 | 81% |
| Cu–Se | 2.543 | 1 | 0.0037 | 0.0065 | 0.0115 | 0.0168 | 0.0249 | 0.0330 | 69% |
| Cu–Br | 2.506 | 1 | 0.0034 | 0.0049 | 0.0082 | 0.0119 | 0.0175 | 0.0232 | 77% |
| Cu–Br | 2.519 | 1 | 0.0033 | 0.0045 | 0.0074 | 0.0106 | 0.0156 | 0.0207 | 74% |
| Rb–Cu | 3.538 | 1 | 0.0053 | 0.0104 | 0.0193 | 0.0284 | 0.0424 | 0.0563 | 47% |
| Rb–Se | 3.430 | 1 | 0.0040 | 0.0077 | 0.0141 | 0.0208 | 0.0309 | 0.0410 | 48% |
| Rb–Se | 3.491 | 1 | 0.0044 | 0.0088 | 0.0163 | 0.0240 | 0.0357 | 0.0475 | 46% |
| Rb–Se | 3.564 | 1 | 0.0046 | 0.0099 | 0.0184 | 0.0272 | 0.0405 | 0.0538 | 39% |
| Rb–Se | 3.620 | 1 | 0.0050 | 0.0118 | 0.0223 | 0.0330 | 0.0493 | 0.0656 | 33% |
| Rb–Se | 3.746 | 1 | 0.0064 | 0.0172 | 0.0329 | 0.0490 | 0.0732 | 0.0975 | 19% |
| Rb–Se | 3.904 | 1 | 0.0069 | 0.0197 | 0.0380 | 0.0566 | 0.0847 | 0.1128 | 10% |
| Rb–Br | 3.291 | 1 | 0.0040 | 0.0066 | 0.0118 | 0.0172 | 0.0256 | 0.0340 | 72% |
| Rb–Br | 3.303 | 1 | 0.0040 | 0.0068 | 0.0121 | 0.0178 | 0.0264 | 0.0351 | 70% |
| Rb–Br | 3.347 | 1 | 0.0043 | 0.0074 | 0.0135 | 0.0198 | 0.0295 | 0.0392 | 62% |
| Rb–Br | 3.349 | 1 | 0.0044 | 0.0076 | 0.0139 | 0.0204 | 0.0303 | 0.0403 | 63% |
| Rb–Br | 3.370 | 1 | 0.0044 | 0.0080 | 0.0146 | 0.0215 | 0.0320 | 0.0425 | 62% |
| Rb–Br | 3.375 | 1 | 0.0045 | 0.0081 | 0.0148 | 0.0218 | 0.0325 | 0.0432 | 62% |
| Rb–Br | 3.381 | 1 | 0.0045 | 0.0082 | 0.0151 | 0.0222 | 0.0331 | 0.0440 | 60% |
| Rb–Br | 3.382 | 1 | 0.0045 | 0.0082 | 0.0150 | 0.0222 | 0.0330 | 0.0438 | 59% |
| Rb–Br | 3.384 | 1 | 0.0047 | 0.0090 | 0.0166 | 0.0246 | 0.0366 | 0.0486 | 64% |
| Rb–Br | 3.390 | 1 | 0.0047 | 0.0092 | 0.0170 | 0.0250 | 0.0373 | 0.0496 | 62% |
| Rb–Br | 3.391 | 1 | 0.0046 | 0.0085 | 0.0155 | 0.0229 | 0.0341 | 0.0454 | 59% |
| Rb–Br | 3.393 | 1 | 0.0048 | 0.0092 | 0.0169 | 0.0250 | 0.0372 | 0.0495 | 58% |
| Rb–Br | 3.394 | 1 | 0.0046 | 0.0086 | 0.0157 | 0.0232 | 0.0345 | 0.0459 | 59% |
| Rb–Br | 3.395 | 1 | 0.0046 | 0.0086 | 0.0158 | 0.0232 | 0.0346 | 0.0460 | 59% |
| Rb–Br | 3.395 | 1 | 0.0046 | 0.0086 | 0.0157 | 0.0232 | 0.0345 | 0.0459 | 59% |
| Rb–Br | 3.398 | 1 | 0.0046 | 0.0086 | 0.0158 | 0.0233 | 0.0347 | 0.0461 | 58% |
| Rb–Br | 3.398 | 1 | 0.0046 | 0.0086 | 0.0158 | 0.0233 | 0.0347 | 0.0462 | 58% |
| Rb–Br | 3.399 | 1 | 0.0047 | 0.0087 | 0.0160 | 0.0236 | 0.0351 | 0.0467 | 58% |
| Rb–Br | 3.401 | 1 | 0.0047 | 0.0087 | 0.0161 | 0.0237 | 0.0353 | 0.0469 | 58% |
| Rb–Br | 3.403 | 2 | 0.0047 | 0.0088 | 0.0162 | 0.0238 | 0.0355 | 0.0472 | 58% |
| Rb–Br | 3.403 | 2 | 0.0047 | 0.0088 | 0.0161 | 0.0238 | 0.0354 | 0.0471 | 58% |
| Rb–Br | 3.403 | 1 | 0.0047 | 0.0088 | 0.0162 | 0.0239 | 0.0356 | 0.0474 | 58% |
| Rb–Br | 3.403 | 2 | 0.0047 | 0.0088 | 0.0161 | 0.0238 | 0.0354 | 0.0471 | 58% |
| Rb–Br | 3.403 | 2 | 0.0047 | 0.0088 | 0.0162 | 0.0238 | 0.0355 | 0.0472 | 58% |
| Rb–Br | 3.404 | 1 | 0.0047 | 0.0089 | 0.0163 | 0.0241 | 0.0358 | 0.0476 | 57% |
| Rb–Br | 3.404 | 2 | 0.0047 | 0.0088 | 0.0162 | 0.0239 | 0.0355 | 0.0473 | 58% |
| Rb–Br | 3.404 | 2 | 0.0047 | 0.0088 | 0.0162 | 0.0239 | 0.0356 | 0.0473 | 58% |
| Rb–Br | 3.405 | 1 | 0.0047 | 0.0089 | 0.0163 | 0.0241 | 0.0359 | 0.0477 | 57% |
| Rb–Br | 3.405 | 1 | 0.0047 | 0.0089 | 0.0163 | 0.0241 | 0.0359 | 0.0477 | 57% |
| Rb–Br | 3.405 | 1 | 0.0047 | 0.0089 | 0.0163 | 0.0241 | 0.0358 | 0.0476 | 58% |
| Rb–Br | 3.406 | 1 | 0.0047 | 0.0089 | 0.0164 | 0.0241 | 0.0359 | 0.0478 | 57% |
| Rb–Br | 3.406 | 1 | 0.0047 | 0.0089 | 0.0164 | 0.0242 | 0.0360 | 0.0479 | 57% |
| Rb–Br | 3.407 | 1 | 0.0048 | 0.0090 | 0.0165 | 0.0244 | 0.0363 | 0.0483 | 58% |
| Rb–Br | 3.407 | 1 | 0.0048 | 0.0090 | 0.0165 | 0.0244 | 0.0363 | 0.0483 | 58% |
| Rb–Br | 3.408 | 1 | 0.0047 | 0.0089 | 0.0164 | 0.0242 | 0.0360 | 0.0479 | 57% |
| Rb–Br | 3.408 | 1 | 0.0048 | 0.0090 | 0.0165 | 0.0243 | 0.0362 | 0.0482 | 58% |
| Rb–Br | 3.408 | 1 | 0.0048 | 0.0090 | 0.0165 | 0.0243 | 0.0362 | 0.0482 | 57% |
| Rb–Br | 3.409 | 1 | 0.0048 | 0.0089 | 0.0165 | 0.0243 | 0.0362 | 0.0481 | 57% |
| Rb–Br | 3.409 | 1 | 0.0047 | 0.0089 | 0.0165 | 0.0243 | 0.0361 | 0.0481 | 57% |
| Rb–Br | 3.409 | 1 | 0.0048 | 0.0090 | 0.0165 | 0.0244 | 0.0363 | 0.0483 | 56% |
| Rb–Br | 3.410 | 1 | 0.0048 | 0.0090 | 0.0167 | 0.0246 | 0.0366 | 0.0487 | 56% |
| Rb–Br | 3.411 | 1 | 0.0048 | 0.0090 | 0.0166 | 0.0245 | 0.0365 | 0.0485 | 57% |
| Rb–Br | 3.412 | 1 | 0.0048 | 0.0090 | 0.0166 | 0.0245 | 0.0365 | 0.0486 | 57% |
| Rb–Br | 3.412 | 1 | 0.0048 | 0.0091 | 0.0168 | 0.0247 | 0.0369 | 0.0490 | 56% |
| Rb–Br | 3.414 | 1 | 0.0048 | 0.0091 | 0.0167 | 0.0247 | 0.0368 | 0.0490 | 57% |
| Rb–Br | 3.414 | 1 | 0.0048 | 0.0092 | 0.0169 | 0.0249 | 0.0371 | 0.0494 | 57% |
| Rb–Br | 3.416 | 1 | 0.0048 | 0.0092 | 0.0170 | 0.0250 | 0.0373 | 0.0496 | 56% |
| Rb–Br | 3.418 | 1 | 0.0049 | 0.0093 | 0.0172 | 0.0254 | 0.0379 | 0.0504 | 57% |
| Rb–Br | 3.419 | 1 | 0.0049 | 0.0095 | 0.0176 | 0.0260 | 0.0387 | 0.0515 | 57% |
| Rb–Br | 3.421 | 1 | 0.0049 | 0.0094 | 0.0173 | 0.0256 | 0.0381 | 0.0507 | 57% |
| Rb–Br | 3.421 | 1 | 0.0049 | 0.0096 | 0.0177 | 0.0261 | 0.0389 | 0.0518 | 54% |
| Rb–Br | 3.421 | 1 | 0.0049 | 0.0094 | 0.0173 | 0.0256 | 0.0381 | 0.0507 | 56% |
| Rb–Br | 3.423 | 1 | 0.0050 | 0.0097 | 0.0179 | 0.0265 | 0.0394 | 0.0525 | 58% |
| Rb–Br | 3.425 | 1 | 0.0049 | 0.0094 | 0.0175 | 0.0258 | 0.0384 | 0.0511 | 56% |
| Rb–Br | 3.431 | 1 | 0.0050 | 0.0099 | 0.0184 | 0.0273 | 0.0406 | 0.0540 | 56% |
| Rb–Br | 3.432 | 1 | 0.0050 | 0.0098 | 0.0183 | 0.0270 | 0.0402 | 0.0535 | 56% |
| Rb–Br | 3.440 | 1 | 0.0051 | 0.0101 | 0.0188 | 0.0279 | 0.0415 | 0.0552 | 51% |
| Rb–Br | 3.446 | 1 | 0.0051 | 0.0103 | 0.0192 | 0.0284 | 0.0424 | 0.0564 | 52% |
| Rb–Br | 3.452 | 1 | 0.0057 | 0.0121 | 0.0228 | 0.0338 | 0.0505 | 0.0672 | 57% |
| Rb–Br | 3.461 | 1 | 0.0053 | 0.0109 | 0.0203 | 0.0301 | 0.0448 | 0.0596 | 54% |
| Rb–Br | 3.466 | 1 | 0.0054 | 0.0111 | 0.0207 | 0.0306 | 0.0457 | 0.0608 | 53% |
| Rb–Br | 3.495 | 1 | 0.0060 | 0.0133 | 0.0251 | 0.0372 | 0.0556 | 0.0739 | 49% |

Where a shell is narrow, a measurement sees its thermal σ² and the static variance of its lengths added together. By kind, and split at any gap of over 0.2 Å, these are:

| Pair | Contacts in the primitive cell | Mean length (Å) | Static variance (Å²) | Thermal σ² at 20 K (Å²) | At 300 K | Range of lengths (Å) | Range of σ² at 300 K |
| --- | --- | --- | --- | --- | --- | --- | --- |
| Cu–Cu from 2.53 Å | 20 | 2.637 | 0.0066 | 0.0045 | 0.0209 | 2.527 to 2.795 | 0.0108 to 0.0467 |
| Cu–Cu from 3.12 Å | 1 | 3.117 | 0.0000 | 0.0052 | 0.0313 | 3.117 to 3.117 | 0.0313 to 0.0313 |
| Cu–Cu from 3.36 Å | 5 | 3.390 | 0.0002 | 0.0084 | 0.0703 | 3.361 to 3.407 | 0.0368 to 0.1250 |
| Cu–Se | 17 | 2.373 | 0.0028 | 0.0023 | 0.0062 | 2.315 to 2.543 | 0.0042 to 0.0168 |
| Cu–Br | 2 | 2.513 | 0.0000 | 0.0033 | 0.0113 | 2.506 to 2.519 | 0.0106 to 0.0119 |
| Rb–Cu | 1 | 3.538 | 0.0000 | 0.0053 | 0.0284 | 3.538 to 3.538 | 0.0284 to 0.0284 |
| Rb–Se | 6 | 3.626 | 0.0254 | 0.0052 | 0.0351 | 3.430 to 3.904 | 0.0208 to 0.0566 |
| Rb–Br | 68 | 3.405 | 0.0009 | 0.0048 | 0.0246 | 3.291 to 3.495 | 0.0172 to 0.0372 |

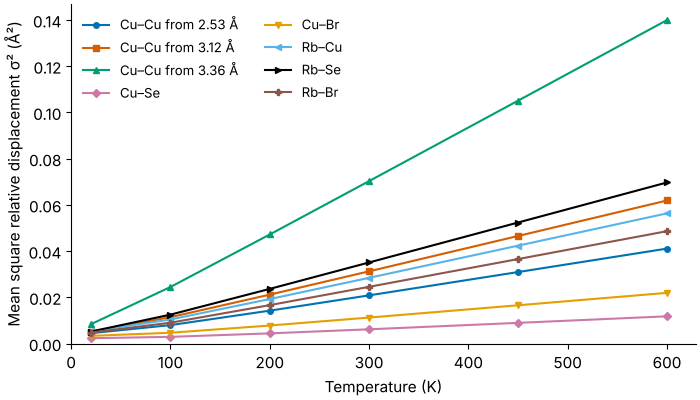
The mean σ² of each kind of near contact in S9. A stiff bond has a small value that rises slowly.

#### Pair distribution

Every pair within 13.5 Å adds a Gaussian of variance σ² at its distance. With ρᵢⱼ(r) the pairs of two elements per Å and per atom, each counted from both of its atoms, ρ the atoms per Å³ and w an element's weight, G(r) = Σ wᵢ·wⱼ·ρᵢⱼ(r)/(⟨w⟩²·r) − 4πr·ρ. Here ρ = 1/32.605. For X-rays w is taken as the atomic number, and for neutrons it is the natural element's scattering length in pymatgen's table. At 300 K, in 1/Å²:

| r (Å) | X-rays | neutrons |
| --- | --- | --- |
| 1.20 | −0.46 | −0.46 |
| 1.30 | −0.50 | −0.50 |
| 1.40 | −0.54 | −0.54 |
| 1.50 | −0.58 | −0.58 |
| 1.60 | −0.62 | −0.62 |
| 1.70 | −0.66 | −0.66 |
| 1.80 | −0.69 | −0.69 |
| 1.90 | −0.73 | −0.73 |
| 2.00 | −0.77 | −0.77 |
| 2.10 | −0.80 | −0.80 |
| 2.20 | −0.63 | −0.55 |
| 2.30 | 0.47 | 1.02 |
| 2.40 | 0.81 | 1.53 |
| 2.50 | 0.24 | 0.81 |
| 2.60 | −0.01 | 0.51 |
| 2.70 | −0.37 | 0.00 |
| 2.80 | −0.69 | −0.47 |
| 2.90 | −0.85 | −0.72 |
| 3.00 | −0.84 | −0.77 |
| 3.10 | −0.49 | −0.49 |
| 3.20 | 0.41 | 0.25 |
| 3.30 | 1.59 | 1.25 |
| 3.40 | 2.17 | 1.76 |
| 3.50 | 1.67 | 1.39 |
| 3.60 | 0.66 | 0.60 |
| 3.70 | −0.11 | 0.03 |
| 3.80 | −0.44 | −0.20 |
| 3.90 | −0.56 | −0.27 |
| 4.00 | −0.65 | −0.34 |
| 4.10 | −0.73 | −0.40 |
| 4.20 | −0.75 | −0.44 |
| 4.30 | −0.66 | −0.38 |
| 4.40 | −0.32 | −0.10 |
| 4.50 | 0.39 | 0.53 |
| 4.60 | 1.35 | 1.40 |
| 4.70 | 2.15 | 2.09 |
| 4.80 | 2.41 | 2.28 |
| 4.90 | 1.99 | 1.89 |
| 5.00 | 1.11 | 1.10 |
| 5.10 | 0.17 | 0.26 |
| 5.20 | −0.52 | −0.34 |
| 5.30 | −0.86 | −0.65 |
| 5.40 | −0.91 | −0.70 |
| 5.50 | −0.77 | −0.59 |
| 5.60 | −0.50 | −0.38 |
| 5.70 | −0.17 | −0.09 |
| 5.80 | 0.13 | 0.18 |
| 5.90 | 0.26 | 0.32 |
| 6.00 | 0.14 | 0.26 |
| 6.10 | −0.18 | 0.01 |
| 6.20 | −0.58 | −0.33 |
| 6.30 | −0.90 | −0.62 |
| 6.40 | −1.01 | −0.72 |
| 6.50 | −0.85 | −0.58 |
| 6.60 | −0.51 | −0.27 |
| 6.70 | −0.15 | 0.06 |
| 6.80 | −0.01 | 0.18 |
| 6.90 | −0.20 | 0.00 |
| 7.00 | −0.57 | −0.35 |
| 7.10 | −0.81 | −0.58 |
| 7.20 | −0.65 | −0.46 |
| 7.30 | −0.04 | 0.06 |
| 7.40 | 0.89 | 0.85 |
| 7.50 | 1.79 | 1.62 |
| 7.60 | 2.22 | 1.99 |
| 7.70 | 1.97 | 1.77 |
| 7.80 | 1.24 | 1.13 |
| 7.90 | 0.53 | 0.51 |
| 8.00 | 0.28 | 0.29 |

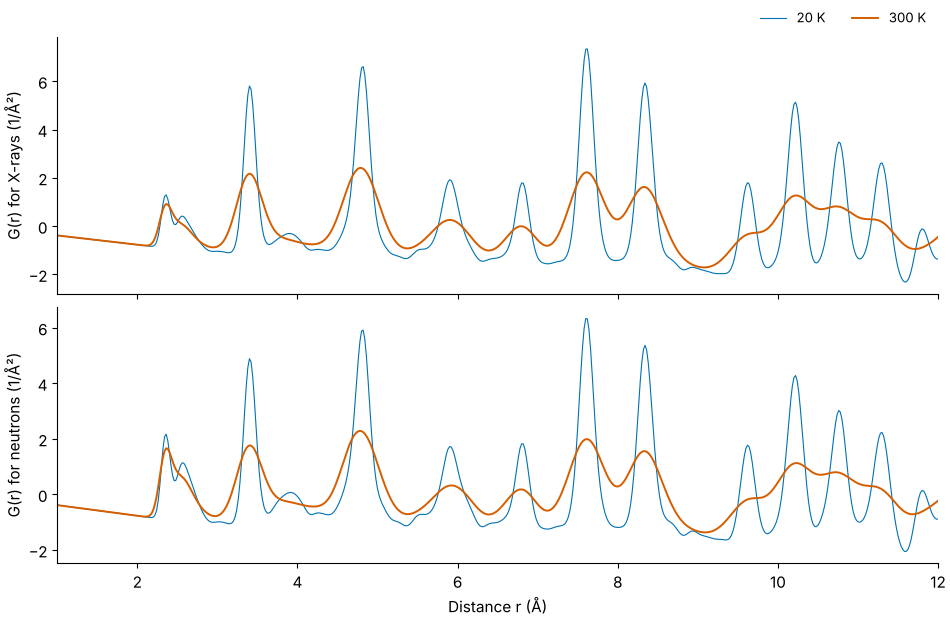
The reduced pair distribution function of S9 at 20 and 300 K, weighted for X-rays and for neutrons. The peaks' widths come from harmonic vibration alone, with no instrument's blur.

#### Kinetic energies and isotopes

An atom's kinetic energy K is half of its share of every mode's energy, and its mean force constant is its mass times its mean square angular frequency. K exceeds the classical 3kT/2 by an amount that, when hot, goes as the force constant over the mass, so among one element's sites the stiffest draws the heavy isotopes most. Modes too soft to count elsewhere are given their classical energy here. For a nominal isotope one unit heavier than the element's mean mass m, whether or not it has one, ln β = (K/kT − 3/2)/(m + 1), to first order in the mass. For the first site below at 300 K that is (40.335/25.852 − 1.5)/(63.55 + 1) = 0.93×10⁻³. Between two phases at equilibrium the difference of their 1000 ln β is the vibrational part of the fractionation, per thousand. In the heaviest elements the nucleus's size matters more.

| Element | Atoms | Nearest neighbour (Å) | K at 20 K (meV) | K at 300 K | K at 600 K | Force constant (N/m) | 1000 ln β at 300 K | At 600 K |
| --- | --- | --- | --- | --- | --- | --- | --- | --- |
| Cu | 1 | 2.393 | 12.148 | 40.335 | 78.343 | 80 | 0.93 | 0.24 |
| Cu | 1 | 2.394 | 11.775 | 40.242 | 78.295 | 75 | 0.88 | 0.22 |
| Cu | 1 | 2.339 | 13.234 | 40.727 | 78.545 | 100 | 1.17 | 0.30 |
| Cu | 1 | 2.361 | 12.087 | 40.365 | 78.359 | 81 | 0.95 | 0.24 |
| Cu | 1 | 2.315 | 13.052 | 40.700 | 78.533 | 99 | 1.15 | 0.29 |
| Cu | 1 | 2.324 | 12.222 | 40.552 | 78.458 | 91 | 1.06 | 0.27 |
| Cu | 1 | 2.333 | 11.728 | 40.455 | 78.408 | 86 | 1.01 | 0.26 |
| Cu | 1 | 2.359 | 13.394 | 40.630 | 78.494 | 95 | 1.11 | 0.28 |
| Se | 1 | 2.335 | 14.087 | 40.850 | 78.606 | 132 | 1.00 | 0.25 |
| Se | 1 | 2.332 | 14.692 | 40.957 | 78.660 | 139 | 1.05 | 0.27 |
| Se | 1 | 2.315 | 14.667 | 41.025 | 78.696 | 144 | 1.09 | 0.28 |
| Se | 1 | 2.333 | 14.508 | 40.949 | 78.657 | 138 | 1.05 | 0.27 |
| Br | 1 | 3.375 | 7.258 | 39.256 | 77.795 | 30 | 0.23 | 0.06 |
| Br | 1 | 3.395 | 7.234 | 39.252 | 77.794 | 30 | 0.23 | 0.06 |
| Br | 1 | 2.506 | 8.053 | 39.421 | 77.879 | 41 | 0.31 | 0.08 |
| Br | 1 | 3.370 | 7.267 | 39.257 | 77.796 | 30 | 0.23 | 0.06 |
| Br | 1 | 3.403 | 7.215 | 39.249 | 77.792 | 30 | 0.23 | 0.06 |
| Br | 1 | 2.519 | 8.005 | 39.411 | 77.874 | 40 | 0.30 | 0.08 |
| Br | 1 | 3.394 | 7.188 | 39.246 | 77.790 | 30 | 0.22 | 0.06 |
| Br | 1 | 3.403 | 7.220 | 39.250 | 77.793 | 30 | 0.23 | 0.06 |
| Br | 1 | 3.347 | 7.069 | 39.232 | 77.783 | 29 | 0.22 | 0.05 |
| Br | 1 | 3.398 | 7.179 | 39.244 | 77.790 | 30 | 0.22 | 0.06 |
| Br | 1 | 3.398 | 7.241 | 39.253 | 77.794 | 30 | 0.23 | 0.06 |
| Br | 1 | 3.349 | 7.123 | 39.238 | 77.787 | 29 | 0.22 | 0.06 |
| Rb | 1 | 3.401 | 7.094 | 39.236 | 77.785 | 31 | 0.20 | 0.05 |
| Rb | 1 | 3.391 | 7.146 | 39.243 | 77.789 | 32 | 0.21 | 0.05 |
| Rb | 1 | 3.291 | 7.256 | 39.265 | 77.800 | 33 | 0.22 | 0.05 |
| Rb | 1 | 3.403 | 7.121 | 39.239 | 77.787 | 31 | 0.21 | 0.05 |
| Rb | 1 | 3.303 | 7.268 | 39.265 | 77.800 | 33 | 0.22 | 0.05 |
| Rb | 1 | 3.349 | 6.557 | 39.170 | 77.753 | 27 | 0.18 | 0.04 |
| Rb | 1 | 3.381 | 7.155 | 39.244 | 77.790 | 32 | 0.21 | 0.05 |
| Rb | 1 | 3.403 | 7.099 | 39.236 | 77.786 | 31 | 0.20 | 0.05 |
| Rb | 1 | 3.382 | 7.028 | 39.227 | 77.781 | 30 | 0.20 | 0.05 |
| Rb | 1 | 3.399 | 7.126 | 39.240 | 77.788 | 31 | 0.21 | 0.05 |
| Rb | 1 | 3.347 | 6.623 | 39.178 | 77.756 | 27 | 0.18 | 0.04 |
| Rb | 1 | 3.394 | 7.039 | 39.228 | 77.782 | 31 | 0.20 | 0.05 |

### Limits

As a test, six supercells were drawn from the harmonic phonons' own distribution of displacements, with zero-point motion. This is the rms force that the harmonic constants miss in them, as a share of the whole, at the first of 100, 300 and 600 K where it passes 40%. The test's supercell is smaller than the phonons', and has harmonic constants of its own. A large share need not shift an element's mean frequency much.

| T (K) | All atoms of S9 | Cu | Se | Br | Rb |
| --- | --- | --- | --- | --- | --- |
| 300 | 40% | 46% | 33% | 38% | 36% |

The motion is harmonic, so the peaks are symmetric. These values have no error bar of their own. With the force constants interpolated between the supercell's own wave vectors, S9 has imaginary modes down to 0.03i THz, which are left out of any sum that meets them. They may be artefacts of that interpolation. In S9 40% of the rms force at 300 K isn't harmonic, so its values at that temperature and above are rough. No separate long-range electric term is added to the phonons, so the splitting of longitudinal from transverse optical modes is missing at Γ and rough near it. The Cu–Cu shell has no clear end, as the next distance after 3.407 Å is 3.756 Å.

## Optical properties of Rb3Cu2SeBr3 in polymorph S9

It is one ordered structure, in space group P1.

#### Set-up

The cell has 36 atoms, and these vectors in Å, which fix the axes x, y and z and all fractional coordinates: a₁ = (4.7374, 0.0050, 0.0046); a₂ = (-0.0266, 6.8257, 0.0065); a₃ = (-0.8886, -0.1696, 36.2542). The ground state is that of r²SCAN+rVV10 in VASP, at 600 eV on a 4×3×1 mesh, with 304 valence electrons.

```
       N       E                     dE             d eps       ncg     rms          rms(c)
DAV:   1    -0.536397392009E+03   -0.53640E+03   -0.13770E-04  3784   0.444E-02    0.262E-01
DAV:   2    -0.536397387712E+03    0.42965E-05   -0.10093E-05  1928   0.466E-02    0.247E-01
DAV:   3    -0.536397400521E+03   -0.12809E-04   -0.68931E-05  2976   0.146E-01    0.105E-01
DAV:   4    -0.536397388577E+03    0.11944E-04   -0.31494E-05  2488   0.716E-02    0.216E-02
DAV:   5    -0.536397380730E+03    0.78469E-05   -0.15850E-05  2208   0.706E-02
   1 F= -.53639738E+03 E0= -.53639738E+03  d E =-.864397E-11
```

Its density was then held while many empty bands were found on other meshes. ε₂ is the sum of the squared dipoles of all the vertical transitions at each energy, broadened by Gaussians of 0.1 eV, since tetrahedra need too much memory in so large a cell. This treats electrons and holes as independent, so it has no excitons, no local fields and no transitions that need a phonon. These are the optical run's main settings.

```
ENCUT = 600
NBANDS = 477
ISMEAR = 0
SIGMA = 0.1
METAGGA = R2SCAN
LUSE_VDW = True
BPARAM = 11.95
CPARAM = 0.0093
ICHARG = 11
LOPTICS = True
OMEGAMAX = 120
NEDOS = 12001
CSHIFT = 1e-06
```

#### Convergence

Both meshes are moved off Γ by half a step, along each axis that has more than one point. A point that lies right on a light band's edge gives that edge too much weight, and here the edge is at Γ.

On the 6×4×1 mesh VASP's real part begins with the static tensor:

```
  frequency dependent      REAL DIELECTRIC FUNCTION (independent particle, no local field effects) density-density
     E(ev)        X           Y           Z
    0.000000    4.289392    4.483440    3.967287
```

On the 8×5×1 mesh VASP's real part begins with the static tensor:

```
  frequency dependent      REAL DIELECTRIC FUNCTION (independent particle, no local field effects) density-density
     E(ev)        X           Y           Z
    0.000000    4.355209    4.462080    3.967098
```

| Mesh | Distinct points | Bands | Complete to (eV) | Least direct gap (eV) | ε₁(0) along x | Along y | Along z | Mean |
| --- | --- | --- | --- | --- | --- | --- | --- | --- |
| 6×4×1 | 12 | 480 | 22.26 | 1.440 | 4.288 | 4.480 | 3.966 | 4.245 |
| 8×5×1 | 20 | 480 | 22.16 | 1.346 | 4.354 | 4.460 | 3.966 | 4.260 |

A run is complete up to its top band's lowest level, measured from the valence top. VASP rounds the number of bands up to suit its processors, so two meshes can have unlike numbers. The finer mesh is the one used from here on. As a check, the static limit was also summed directly from the dipoles at the mesh's points, as ε = 1 + (8π e²/V) Σ w r²/ΔE, where r² is the squared dipole as a mean over x, y and z, with e² = 14.400 eV Å, V = 1172.36 Å³ and w each point's weight with its spins. That gives 4.260, against 4.261 from VASP. Up to 20 eV, where both runs are complete, this sum is 4.132 on the coarser mesh and 4.146 on the finer. The table shows how this sum and the oscillator strengths build up with the transitions' energy.

| Up to (eV) | ε₁(0) so far | Electrons' worth of strength |
| --- | --- | --- |
| 2 | 1.340 | 0.86 |
| 3 | 1.819 | 3.42 |
| 4 | 2.164 | 6.91 |
| 5 | 2.372 | 10.45 |
| 6 | 2.566 | 15.45 |
| 7 | 2.818 | 24.63 |
| 8 | 3.123 | 39.17 |
| 9 | 3.293 | 49.45 |
| 10 | 3.486 | 64.47 |
| 12 | 3.741 | 89.58 |
| 14 | 3.842 | 103.99 |
| 16 | 3.960 | 127.09 |
| 18 | 4.045 | 147.77 |
| 20 | 4.146 | 178.30 |
| 22 | 4.208 | 201.32 |
| 24 | 4.232 | 212.14 |
| 26 | 4.244 | 218.09 |
| 28 | 4.251 | 222.46 |
| 30 | 4.256 | 226.15 |
| all | 4.260 | 229.81 |

A complete set of bands would give about the cell's 304 electrons, so 74 are missing, all in transitions above 22.16 eV. One electron's strength at the energy ΔE adds (4π e² ħ²/mV)/ΔE² = 1.18 eV²/ΔE² to the static permittivity. So the permittivity here is too low, by at most 74 × 1.18/22.16² = 0.18, and by less as far as those transitions lie higher.

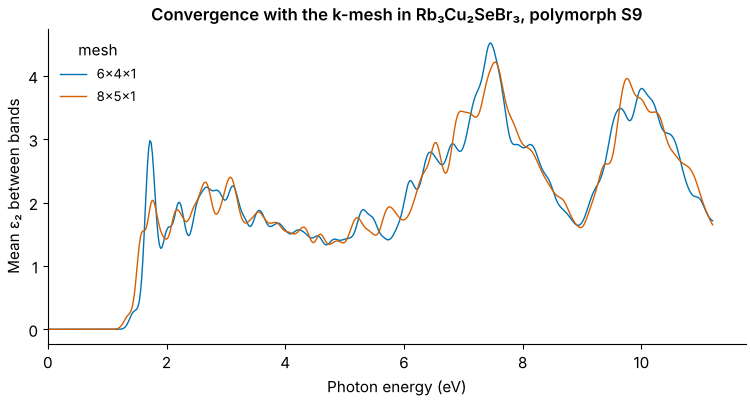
The mean ε₂ of transitions between bands on each k-mesh, as calculated, with no shift and no further smoothing.

#### The gap

The band edges were sought on the finer mesh and in a further run at the held density, at Γ and at the band edges' own points. These are VASP's levels in eV round the gap, where the edges and the least direct gap lie.

```
 k-point     2 :       0.0000    0.5000    0.0000
  band No.  band energies     occupation
    151       0.8227      2.00000
    152       1.1996      2.00000
    153       2.8290      0.00000
    154       3.4258      0.00000
 k-point     3 :       0.0000    0.0000    0.0000
  band No.  band energies     occupation
    151       0.8765      2.00000
    152       1.0209      2.00000
    153       2.2374      0.00000
    154       2.8325      0.00000
```

So r²SCAN+rVV10 has the valence top at (0, 0.5, 0) and the conduction bottom at Γ, and its gap is 2.2374 − 1.1996 = 1.038 eV. The least direct gap is 1.216 eV, at Γ.

A semilocal functional tends to make gaps too narrow, so the levels were calculated again in the hybrid HSE06. A gap needs fewer k-points than a spectrum does. It was run at 500 eV on a 4×3×1 mesh, with the band edges' own points added at no weight where the mesh lacks them. r²SCAN was run first with the same settings and no rVV10, to give the starting orbitals and a gap to compare with.

```
 k-point     8 :       0.0000    0.5000    0.0000
  band No.  band energies     occupation
    151       0.8792      2.00000
    152       1.2552      2.00000
    153       2.8972      0.00000
    154       3.4973      0.00000
 k-point     1 :       0.0000    0.0000    0.0000
  band No.  band energies     occupation
    151       0.9337      2.00000
    152       1.0775      2.00000
    153       2.3132      0.00000
    154       2.8981      0.00000
```

Its gap is 2.3132 − 1.2552 = 1.058 eV, and its least direct gap among these few points 1.236 eV. The hybrid then took these settings and cycles.

```
ENCUT = 500
NBANDS = 168
GGA = PE
LHFCALC = True
HFSCREEN = 0.20787
PRECFOCK = Fast
```

```
       N       E                     dE             d eps       ncg     rms          rms(c)
DAV:   1    -0.160324614888E+03   -0.16032E+03   -0.42205E+00  3976   0.191E+01    0.175E+01
DAV:   2    -0.160443144491E+03   -0.11853E+00   -0.21966E+00  3368   0.866E+00    0.158E+01
DAV:   3    -0.160440869478E+03    0.22750E-02   -0.28546E-01  4208   0.252E+00    0.112E+01
DAV:   4    -0.160438656497E+03    0.22130E-02   -0.57496E-02  3680   0.961E-01    0.786E+00
DAV:   5    -0.160435866271E+03    0.27902E-02   -0.92491E-03  2768   0.497E-01    0.568E+00
DAV:   6    -0.160434077980E+03    0.17883E-02   -0.16094E-03  1856   0.257E-01    0.420E+00
DAV:   7    -0.160433181495E+03    0.89649E-03   -0.11587E-03  1656   0.180E-01    0.313E+00
DAV:   8    -0.160432733494E+03    0.44800E-03   -0.85920E-04  1552   0.156E-01    0.233E+00
DAV:   9    -0.160432528581E+03    0.20491E-03   -0.75766E-04  1536   0.143E-01
   1 F= -.16043253E+03 E0= -.16043253E+03  d E =-.405096E-19
```

These are its levels at every point that was run.

```
 k-point     1 :       0.0000    0.0000    0.0000
  band No.  band energies     occupation
    151       0.1669      2.00000
    152       0.3944      2.00000
    153       2.3150      0.00000
    154       2.9700      0.00000
 k-point     2 :       0.2500    0.0000    0.0000
  band No.  band energies     occupation
    151       0.0536      2.00000
    152       0.2549      2.00000
    153       2.8250      0.00000
    154       3.6348      0.00000
 k-point     3 :       0.5000    0.0000    0.0000
  band No.  band energies     occupation
    151      -0.0743      2.00000
    152       0.1957      2.00000
    153       2.8408      0.00000
    154       3.7784      0.00000
 k-point     4 :       0.0000    0.3333    0.0000
  band No.  band energies     occupation
    151       0.0963      2.00000
    152       0.5499      2.00000
    153       2.7520      0.00000
    154       3.3522      0.00000
 k-point     5 :       0.2500    0.3333    0.0000
  band No.  band energies     occupation
    151       0.0914      2.00000
    152       0.3480      2.00000
    153       3.0761      0.00000
    154       3.4180      0.00000
 k-point     6 :       0.5000    0.3333    0.0000
  band No.  band energies     occupation
    151      -0.0051      2.00000
    152       0.3522      2.00000
    153       2.7379      0.00000
    154       3.5607      0.00000
 k-point     7 :      -0.2500    0.3333    0.0000
  band No.  band energies     occupation
    151       0.0628      2.00000
    152       0.3695      2.00000
    153       3.0814      0.00000
    154       3.6263      0.00000
 k-point     8 :       0.0000    0.5000    0.0000
  band No.  band energies     occupation
    151       0.1189      2.00000
    152       0.5940      2.00000
    153       2.9537      0.00000
    154       3.5962      0.00000
```

The valence top lies at (0, 0.5, 0) and the conduction bottom at Γ, so the gap is 2.3150 − 0.5940 = 1.721 eV. Among these points the least direct gap is 1.921 eV, at Γ. At the same settings the hybrid thus changes the gap by +0.663 eV. Those settings, with no rVV10, a lower cutoff and fewer points, take the gap from r²SCAN+rVV10's 1.038 to 1.058 eV, which no error bar here covers. Against the gap of the spectrum's own bands, HSE06's lies 1.7210 − 1.0378 = 0.6832 eV higher. Moving all their empty levels up by that puts their least direct gap at 1.216 + 0.683 = 1.90 eV.

For an error bar both were run again on a 3×2×1 mesh. First r²SCAN, then HSE06:

```
 k-point     3 :       0.0000    0.5000    0.0000
  band No.  band energies     occupation
    151       0.8854      2.00000
    152       1.2618      2.00000
    153       2.9037      0.00000
    154       3.5040      0.00000
 k-point     1 :       0.0000    0.0000    0.0000
  band No.  band energies     occupation
    151       0.9413      2.00000
    152       1.0841      2.00000
    153       2.3191      0.00000
    154       2.9036      0.00000
```

```
 k-point     3 :       0.0000    0.5000    0.0000
  band No.  band energies     occupation
    151       0.1174      2.00000
    152       0.5890      2.00000
    153       2.9626      0.00000
    154       3.6022      0.00000
 k-point     1 :       0.0000    0.0000    0.0000
  band No.  band energies     occupation
    151       0.1628      2.00000
    152       0.3986      2.00000
    153       2.3276      0.00000
    154       2.9750      0.00000
```

Here the gaps are 2.3191 − 1.2618 = 1.057 eV and 2.3276 − 0.5890 = 1.739 eV, so the hybrid's change is +0.681 eV. HSE06's gaps on the two meshes differ by |1.7210 − 1.7386| = 0.0176 eV.

Heavy atoms' orbitals make up part of the band edges, so r²SCAN was also run with spinors and spin–orbit coupling, self-consistently on a 3×2×1 mesh with the band edges' own points added. These are the edges without the coupling, and then with it, where each level holds one electron.

```
 k-point     3 :       0.0000    0.5000    0.0000
  band No.  band energies     occupation
    151       0.3492      2.00000
    152       0.7256      2.00000
    153       2.3673      0.00000
    154       2.9675      0.00000
 k-point     1 :       0.0000    0.0000    0.0000
  band No.  band energies     occupation
    151       0.4048      2.00000
    152       0.5479      2.00000
    153       1.7828      0.00000
    154       2.3677      0.00000
```

```
 k-point     4 :       0.0000    0.5000    0.0000
  band No.  band energies     occupation
    301       0.3598      1.00000
    302       0.3598      1.00000
    303       0.7331      1.00000
    304       0.7331      1.00000
    305       2.3697      0.00000
    306       2.3697      0.00000
    307       2.9680      0.00000
    308       2.9680      0.00000
 k-point     1 :       0.0000    0.0000    0.0000
  band No.  band energies     occupation
    301       0.4143      1.00000
    302       0.4143      1.00000
    303       0.5570      1.00000
    304       0.5570      1.00000
    305       1.7857      0.00000
    306       1.7857      0.00000
    307       2.3698      0.00000
    308       2.3698      0.00000
```

The gap goes from 1.7828 − 0.7256 = 1.057 eV to 1.7857 − 0.7331 = 1.053 eV, a change of -0.005 eV. Added to HSE06's gap, that gives 1.72 eV. The spectrum below leaves the coupling out.

#### Which transitions are allowed

A transition's oscillator strength along an axis is f = ΔE |r|² / (ħ²/2m), with r the dipole between its two states, read from VASP's file WAVEDER. It is added up over degenerate levels, for one spin. ħ²/2m is 3.810 eV Å². Here and below, physical constants are CODATA's. V1 is the highest filled band and C1 the lowest empty one. Here a transition counts as allowed if f reaches 0.05 along some axis, as forbidden if it stays under 0.001, and as weak in between. These are the lowest at the points of the further run, among those from at most the 11 highest filled bands to at most the 7 lowest empty ones, with r²SCAN+rVV10's own energies.

At (-0.062, 0.1, 0):

| ΔE (eV) | From | To | r² along x, y, z (Å²) | f along x | f along y | f along z | Kind |
| --- | --- | --- | --- | --- | --- | --- | --- |
| 1.346 | V1 (Cu d 64% and Se p 26%) | C1 (Cu p 36%, Cu d 34% and Se p 14%) | 1.1170, 0.5803, 0.0216 | 0.3946 | 0.2050 | 0.0076 | allowed |
| 1.561 | V2 (Cu d 71% and Se p 19%) | C1 (Cu p 36%, Cu d 34% and Se p 14%) | 3.2762, 0.6422, 0.0297 | 1.3423 | 0.2631 | 0.0122 | allowed |
| 1.744 | V3 (Cu d 67% and Se p 22%) | C1 (Cu p 36%, Cu d 34% and Se p 14%) | 0.5281, 0.0136, 0.0269 | 0.2418 | 0.0062 | 0.0123 | allowed |
| 1.805 | V4 (Cu d 71% and Se p 19%) | C1 (Cu p 36%, Cu d 34% and Se p 14%) | 0.1907, 0.4449, 0.0709 | 0.0904 | 0.2108 | 0.0336 | allowed |
| 1.816 | V1 (Cu d 64% and Se p 26%) | C2 (Cu d 33%, Cu p 27%, Se p 17% and Cu s 11%) | 0.0033, 0.0340, 0.3763 | 0.0016 | 0.0162 | 0.1794 | allowed |
| 1.951 | V5 (Cu d 71% and Se p 21%) | C1 (Cu p 36%, Cu d 34% and Se p 14%) | 0.1710, 0.0979, 0.0159 | 0.0876 | 0.0501 | 0.0081 | allowed |
| 2.031 | V2 (Cu d 71% and Se p 19%) | C2 (Cu d 33%, Cu p 27%, Se p 17% and Cu s 11%) | 0.4027, 0.0955, 0.0838 | 0.2147 | 0.0509 | 0.0447 | allowed |
| 2.089 | V6 (Cu d 70% and Se p 21%) | C1 (Cu p 36%, Cu d 34% and Se p 14%) | 0.4999, 0.2182, 0.1121 | 0.2741 | 0.1196 | 0.0615 | allowed |
| 2.128 | V1 (Cu d 64% and Se p 26%) | C3 (Cu d 38%, Se p 22%, Se s 12% and Cu s 11%) | 0.2010, 0.5961, 0.0000 | 0.1123 | 0.3329 | 0.0000 | allowed |
| 2.215 | V3 (Cu d 67% and Se p 22%) | C2 (Cu d 33%, Cu p 27%, Se p 17% and Cu s 11%) | 0.2691, 0.0656, 0.1561 | 0.1564 | 0.0382 | 0.0907 | allowed |
| 2.226 | V7 (Cu d 73% and Se p 16%) | C1 (Cu p 36%, Cu d 34% and Se p 14%) | 0.0150, 0.0928, 0.0383 | 0.0088 | 0.0542 | 0.0224 | allowed |
| 2.276 | V4 (Cu d 71% and Se p 19%) | C2 (Cu d 33%, Cu p 27%, Se p 17% and Cu s 11%) | 0.0390, 0.9089, 0.2616 | 0.0233 | 0.5428 | 0.1563 | allowed |

At (0, 0.5, 0):

| ΔE (eV) | From | To | r² along x, y, z (Å²) | f along x | f along y | f along z | Kind |
| --- | --- | --- | --- | --- | --- | --- | --- |
| 1.629 | V1 (Cu d 66% and Se p 21%) | C1 (Cu p 36%, Cu d 35% and Se p 18%) | 4.4141, 0.4026, 0.0083 | 1.8878 | 0.1722 | 0.0036 | allowed |
| 2.006 | V2 (Cu d 70% and Se p 18%) | C1 (Cu p 36%, Cu d 35% and Se p 18%) | 0.0287, 0.0294, 0.1387 | 0.0151 | 0.0155 | 0.0731 | allowed |
| 2.126 | V3 (Cu d 66% and Se p 25%) | C1 (Cu p 36%, Cu d 35% and Se p 18%) | 0.3102, 0.5050, 0.0250 | 0.1731 | 0.2818 | 0.0140 | allowed |
| 2.226 | V1 (Cu d 66% and Se p 21%) | C2 (Cu d 32%, Cu p 27% and Se p 23%) | 0.1711, 0.0013, 0.0536 | 0.1000 | 0.0008 | 0.0313 | allowed |
| 2.284 | V4 (Cu d 74% and Se p 12%) | C1 (Cu p 36%, Cu d 35% and Se p 18%) | 0.2853, 0.0062, 0.0076 | 0.1710 | 0.0037 | 0.0046 | allowed |
| 2.353 | V1 (Cu d 66% and Se p 21%) | C3 (Cu d 31%, Se p 24%, Cu p 22% and Cu s 11%) | 0.8693, 0.0048, 0.0886 | 0.5369 | 0.0030 | 0.0547 | allowed |
| 2.528 | V5 (Cu d 77% and Se p 14%) | C1 (Cu p 36%, Cu d 35% and Se p 18%) | 0.0441, 0.0164, 0.1685 | 0.0293 | 0.0109 | 0.1118 | allowed |
| 2.603 | V2 (Cu d 70% and Se p 18%) | C2 (Cu d 32%, Cu p 27% and Se p 23%) | 2.0518, 0.0614, 0.0064 | 1.4019 | 0.0419 | 0.0043 | allowed |
| 2.626 | V6 (Cu d 73% and Se p 18%) | C1 (Cu p 36%, Cu d 35% and Se p 18%) | 0.4080, 0.0363, 0.1038 | 0.2812 | 0.0250 | 0.0715 | allowed |
| 2.723 | V3 (Cu d 66% and Se p 25%) | C2 (Cu d 32%, Cu p 27% and Se p 23%) | 0.0125, 0.0766, 0.0147 | 0.0089 | 0.0547 | 0.0105 | allowed |
| 2.730 | V2 (Cu d 70% and Se p 18%) | C3 (Cu d 31%, Se p 24%, Cu p 22% and Cu s 11%) | 0.3535, 0.0591, 0.0641 | 0.2533 | 0.0424 | 0.0459 | allowed |
| 2.747 | V7 (Cu d 79% and Se p 15%) | C1 (Cu p 36%, Cu d 35% and Se p 18%) | 0.0474, 0.0104, 0.0945 | 0.0342 | 0.0075 | 0.0681 | allowed |

At Γ:

| ΔE (eV) | From | To | r² along x, y, z (Å²) | f along x | f along y | f along z | Kind |
| --- | --- | --- | --- | --- | --- | --- | --- |
| 1.217 | V1 (Cu d 63% and Se p 27%) | C1 (Cu p 38%, Cu d 34% and Se p 10%) | 0.0219, 0.0051, 0.0005 | 0.0070 | 0.0016 | 0.0001 | weak |
| 1.361 | V2 (Cu d 72% and Se p 19%) | C1 (Cu p 38%, Cu d 34% and Se p 10%) | 7.9169, 0.0980, 0.0152 | 2.8279 | 0.0350 | 0.0054 | allowed |
| 1.600 | V3 (Cu d 69% and Se p 22%) | C1 (Cu p 38%, Cu d 34% and Se p 10%) | 0.5165, 0.0037, 0.0437 | 0.2170 | 0.0016 | 0.0184 | allowed |
| 1.627 | V4 (Cu d 70% and Se p 20%) | C1 (Cu p 38%, Cu d 34% and Se p 10%) | 0.1204, 1.1919, 0.0667 | 0.0514 | 0.5091 | 0.0285 | allowed |
| 1.750 | V5 (Cu d 71% and Se p 21%) | C1 (Cu p 38%, Cu d 34% and Se p 10%) | 0.1070, 0.3456, 0.0007 | 0.0491 | 0.1588 | 0.0003 | allowed |
| 1.812 | V1 (Cu d 63% and Se p 27%) | C2 (Cu d 33%, Cu p 27%, Se p 17% and Cu s 11%) | 0.0090, 0.0381, 0.3341 | 0.0043 | 0.0181 | 0.1589 | allowed |
| 1.831 | V6 (Cu d 62% and Se p 28%) | C1 (Cu p 38%, Cu d 34% and Se p 10%) | 0.8596, 0.5212, 0.0392 | 0.4131 | 0.2505 | 0.0189 | allowed |
| 1.956 | V2 (Cu d 72% and Se p 19%) | C2 (Cu d 33%, Cu p 27%, Se p 17% and Cu s 11%) | 0.0047, 0.3684, 0.0523 | 0.0024 | 0.1891 | 0.0268 | allowed |
| 2.034 | V1 (Cu d 63% and Se p 27%) | C3 (Cu d 40%, Se p 20%, Se s 13% and Cu s 10%) | 0.0696, 0.8363, 0.0057 | 0.0371 | 0.4465 | 0.0031 | allowed |
| 2.052 | V7 (Cu d 74% and Se p 15%) | C1 (Cu p 38%, Cu d 34% and Se p 10%) | 0.0120, 0.0793, 0.0230 | 0.0065 | 0.0427 | 0.0124 | weak |
| 2.178 | V2 (Cu d 72% and Se p 19%) | C3 (Cu d 40%, Se p 20%, Se s 13% and Cu s 10%) | 0.5404, 0.1058, 0.0519 | 0.3090 | 0.0605 | 0.0297 | allowed |
| 2.196 | V3 (Cu d 69% and Se p 22%) | C2 (Cu d 33%, Cu p 27%, Se p 17% and Cu s 11%) | 0.1862, 0.0661, 0.2208 | 0.1073 | 0.0381 | 0.1273 | allowed |

The lowest transition, at Γ, goes from Cu d 63% and Se p 27% to Cu p 38%, Cu d 34% and Se p 10%. It is weak, with f = 0.007 along x. The lowest allowed one at the points listed lies 0.129 eV higher, at (-0.062, 0.1, 0).

#### The spectrum

These are rows of VASP's imaginary part, every 0.1 eV and then every 0.5, on the 8×5×1 mesh, from just under the gap, before any shift.

```
  frequency dependent IMAGINARY DIELECTRIC FUNCTION (independent particle, no local field effects) density-density
     E(ev)      X         Y         Z
    1.000000    0.000002    0.000001    0.000000
    1.100000    0.000739    0.000379    0.000014
    1.200000    0.038629    0.018947    0.000724
    1.300000    0.311821    0.129303    0.005369
    1.400000    0.687180    0.149435    0.011241
    1.500000    2.268657    0.422395    0.060573
    1.600000    3.169918    1.401624    0.204730
    1.700000    1.928456    2.931739    0.523243
    1.800000    1.574480    3.393117    0.944158
    1.900000    1.142307    2.559175    0.981469
    2.000000    1.226095    2.189012    0.892848
    2.100000    1.483043    2.130894    1.464389
    2.200000    1.477924    2.660557    1.488057
    2.300000    1.611340    2.588858    1.055191
    2.400000    2.282587    2.056620    0.995966
    2.500000    2.366775    2.427294    1.106983
    2.600000    2.337143    3.018232    1.351300
    2.700000    2.407470    3.002632    1.423429
    2.800000    2.128656    2.194844    1.343812
    2.900000    2.030995    2.138317    1.523314
    3.000000    2.532034    2.282662    1.904278
    3.100000    2.699996    2.372780    2.133803
    3.200000    2.157028    1.931164    1.879377
    3.300000    1.720177    1.577530    1.764977
    3.400000    1.735491    1.531255    1.900829
    3.500000    1.720634    1.804374    1.925906
    3.600000    1.835431    1.866897    1.796441
    3.700000    1.746590    1.692967    1.643175
    3.800000    1.810310    1.608183    1.590480
    3.900000    1.816944    1.599679    1.545442
    4.000000    1.662746    1.541880    1.442679
    4.100000    1.536704    1.531433    1.475705
    4.200000    1.380675    1.560877    1.612084
    4.300000    1.441560    1.588728    1.789412
    4.400000    1.393426    1.377428    1.658847
    4.500000    1.274331    1.261044    1.629976
    4.600000    1.316984    1.381735    1.821617
    4.700000    1.216826    1.244240    1.642366
    4.800000    1.256027    1.208427    1.607043
    4.900000    1.293239    1.237243    1.631513
    5.000000    1.233557    1.163977    1.702915
    5.100000    1.449468    1.336907    1.916667
    5.200000    1.629308    1.629320    2.066688
    5.300000    1.476826    1.506916    1.985793
    5.400000    1.407054    1.460143    1.809939
    5.500000    1.348282    1.418329    1.721001
    5.600000    1.381701    1.521321    1.869552
    5.700000    1.699459    1.753732    2.183721
    5.800000    1.822845    1.740353    2.154527
    5.900000    1.713627    1.696298    1.940390
    6.000000    1.575692    1.656184    1.948879
    6.100000    1.628251    1.795910    2.098447
    6.200000    1.861024    2.056496    2.439317
    6.300000    2.191539    2.320816    2.738478
    6.400000    2.391397    2.601139    2.756715
    6.500000    2.579176    2.795261    3.346767
    6.600000    2.386411    2.621717    3.342137
    6.700000    2.227121    2.380779    2.780160
    6.800000    2.727537    2.706958    3.052548
    6.900000    3.331625    3.240007    3.541588
    7.000000    3.326193    3.357184    3.628296
    7.100000    3.379192    3.396369    3.461893
    7.200000    3.417588    3.392303    3.216532
    7.300000    3.787836    3.502829    3.265645
    7.400000    4.227622    3.701687    3.833883
    7.500000    4.268246    4.041886    4.275088
    7.600000    3.728622    4.170063    4.422435
    7.700000    3.177570    3.745081    4.013214
    7.800000    3.145047    3.411627    3.494913
    7.900000    3.107799    3.119317    3.148131
    8.000000    2.896575    2.884682    2.972863
    8.100000    2.791670    2.808879    2.966977
    8.200000    2.557958    2.794841    2.860687
    8.300000    2.329705    2.635064    2.632197
    8.400000    2.186426    2.418995    2.465534
    8.500000    2.051124    2.123176    2.424041
    8.600000    2.013526    2.003199    2.258086
    8.700000    1.964298    1.937120    2.143581
    8.800000    1.755104    1.786573    1.902466
    8.900000    1.588244    1.676758    1.708685
    9.000000    1.536620    1.614047    1.686647
    9.100000    1.709184    1.862524    1.850067
    9.200000    1.922486    2.256848    2.048501
    9.300000    2.225165    2.640389    2.390354
    9.400000    2.453645    2.840504    2.528734
    9.500000    2.587660    2.854300    2.617629
    9.600000    3.191495    3.265396    3.296102
    9.700000    3.777369    3.816217    3.963721
    9.800000    3.699805    3.908765    4.144642
    9.900000    3.537580    3.567990    3.985385
   10.000000    3.573227    3.650666    3.670587
   10.100000    3.426756    3.515626    3.467722
   10.200000    3.402598    3.316837    3.549093
   10.300000    3.340269    3.453977    3.314797
   10.400000    3.061038    3.270770    2.922850
   10.500000    2.812506    2.935897    2.762032
   10.600000    2.623942    2.754324    2.756980
   10.700000    2.522625    2.605013    2.728302
   10.800000    2.463922    2.610926    2.595219
   10.900000    2.280287    2.536437    2.358577
   11.000000    2.016121    2.264634    2.040196
   11.100000    1.855132    1.893540    1.785082
   11.200000    1.690751    1.670086    1.586439
   11.500000    1.382550    1.228133    1.319810
   12.000000    1.099172    0.984094    1.133242
   12.500000    1.116775    1.161040    1.087565
   13.000000    1.111523    0.966018    0.982475
   13.500000    1.122628    0.987250    0.991006
   14.000000    0.779804    0.748472    0.751421
   14.500000    0.754946    0.703680    0.752141
   15.000000    1.662811    1.789505    1.744046
   15.500000    2.241152    2.008850    1.866521
   16.000000    1.870071    1.663007    1.735531
   16.500000    1.475963    1.443686    1.378654
   17.000000    0.891078    0.863050    0.931448
   17.500000    0.729176    0.739750    0.700733
   18.000000    1.453139    1.516814    1.520583
   18.500000    1.880742    1.988264    1.974617
   19.000000    1.529705    1.528691    1.722924
   19.500000    1.189198    1.081290    1.117457
   20.000000    1.094403    0.937886    1.048887
   20.500000    1.293047    1.481817    1.291943
   21.000000    1.075328    1.004933    0.971479
   21.500000    0.728690    0.771392    0.744555
   22.000000    0.811382    0.733485    0.712428
```

Every transition under 30 eV was moved up by the 0.683 eV that brings the gap to HSE06's, with its dipole kept, and ε₁ was found again. That takes the mean static permittivity from 4.26 to 3.84, with principal values from 3.63 to 4.00.

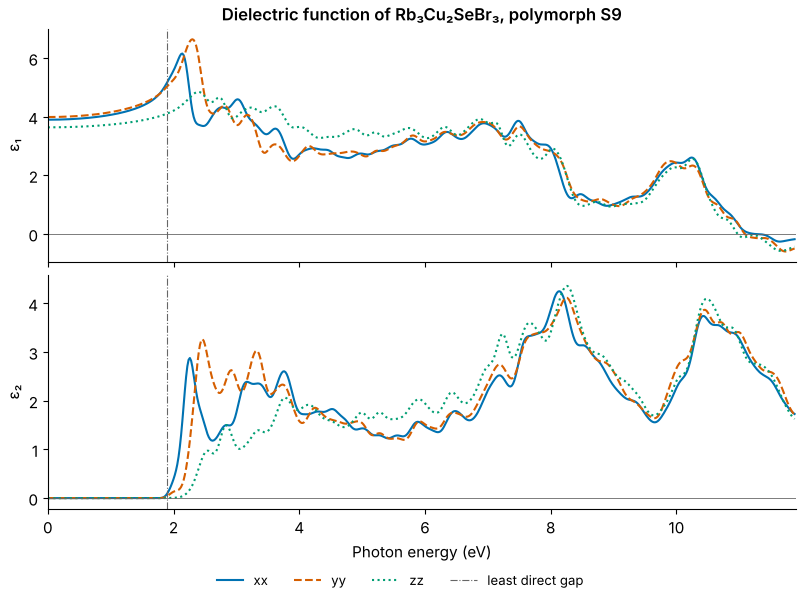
The real (top) and imaginary (bottom) diagonal parts of the dielectric tensor from independent transitions in r²SCAN+rVV10, moved up by 0.68 eV to HSE06's gap, smoothed by 0.05 eV.

The table gives the tensor that results, in the axes above, each value as a mean over 0.02 eV. The complex index is n + ik = √ε, the absorption coefficient is α = 4πk/λ, and the reflectance face on is |(√ε − 1)/(√ε + 1)|². In the table n, k and α are those of the mean of the tensor's diagonal, and R is the mean over its three principal polarisations.

| Energy (eV) | ε₁ xx | ε₁ yy | ε₁ zz | ε₁ xy | ε₁ xz | ε₁ yz | ε₂ xx | ε₂ yy | ε₂ zz | ε₂ xy | ε₂ xz | ε₂ yz | n | k | α (1/µm) | R (%) |
| --- | --- | --- | --- | --- | --- | --- | --- | --- | --- | --- | --- | --- | --- | --- | --- | --- |
| 0.0 | 3.90 | 3.99 | 3.64 | -0.01 | 0.03 | 0.04 | 0.00 | 0.00 | 0.00 | 0.00 | 0.00 | 0.00 | 1.960 | 0.000 | 0.00 | 10.5 |
| 0.5 | 3.94 | 4.03 | 3.66 | -0.01 | 0.03 | 0.04 | 0.00 | 0.00 | 0.00 | 0.00 | 0.00 | 0.00 | 1.968 | 0.000 | 0.00 | 10.6 |
| 0.9 | 4.03 | 4.12 | 3.71 | -0.02 | 0.03 | 0.05 | 0.00 | 0.00 | 0.00 | 0.00 | 0.00 | 0.00 | 1.988 | 0.000 | 0.00 | 10.9 |
| 1.0 | 4.06 | 4.16 | 3.73 | -0.02 | 0.03 | 0.05 | 0.00 | 0.00 | 0.00 | 0.00 | 0.00 | 0.00 | 1.996 | 0.000 | 0.00 | 11.0 |
| 1.1 | 4.10 | 4.20 | 3.75 | -0.02 | 0.03 | 0.05 | 0.00 | 0.00 | 0.00 | 0.00 | 0.00 | 0.00 | 2.004 | 0.000 | 0.00 | 11.2 |
| 1.2 | 4.15 | 4.24 | 3.78 | -0.02 | 0.04 | 0.05 | 0.00 | 0.00 | 0.00 | 0.00 | 0.00 | 0.00 | 2.014 | 0.000 | 0.00 | 11.3 |
| 1.3 | 4.21 | 4.30 | 3.81 | -0.03 | 0.04 | 0.05 | 0.00 | 0.00 | 0.00 | 0.00 | 0.00 | 0.00 | 2.026 | 0.000 | 0.00 | 11.5 |
| 1.4 | 4.28 | 4.36 | 3.84 | -0.03 | 0.04 | 0.06 | 0.00 | 0.00 | 0.00 | 0.00 | 0.00 | 0.00 | 2.040 | 0.000 | 0.00 | 11.7 |
| 1.5 | 4.37 | 4.44 | 3.88 | -0.04 | 0.04 | 0.06 | 0.00 | 0.00 | 0.00 | 0.00 | 0.00 | 0.00 | 2.056 | 0.000 | 0.00 | 11.9 |
| 1.6 | 4.47 | 4.54 | 3.92 | -0.05 | 0.04 | 0.06 | 0.00 | 0.00 | 0.00 | 0.00 | 0.00 | 0.00 | 2.076 | 0.000 | 0.00 | 12.2 |
| 1.7 | 4.62 | 4.66 | 3.97 | -0.07 | 0.03 | 0.07 | 0.00 | 0.00 | 0.00 | 0.00 | 0.00 | 0.00 | 2.101 | 0.000 | 0.00 | 12.6 |
| 1.8 | 4.82 | 4.81 | 4.03 | -0.10 | 0.03 | 0.08 | 0.00 | 0.00 | 0.00 | 0.00 | 0.00 | 0.00 | 2.134 | 0.000 | 0.00 | 13.1 |
| 1.9 | 5.17 | 5.04 | 4.11 | -0.17 | 0.03 | 0.10 | 0.07 | 0.04 | 0.00 | -0.04 | -0.01 | 0.01 | 2.185 | 0.008 | 0.16 | 13.8 |
| 2.0 | 5.56 | 5.26 | 4.20 | -0.15 | 0.04 | 0.10 | 0.38 | 0.15 | 0.01 | -0.17 | -0.03 | 0.03 | 2.238 | 0.040 | 0.81 | 14.6 |
| 2.1 | 6.12 | 5.59 | 4.33 | -0.06 | 0.08 | 0.10 | 0.85 | 0.14 | 0.01 | -0.13 | -0.02 | 0.03 | 2.314 | 0.072 | 1.54 | 15.7 |
| 2.2 | 6.08 | 6.32 | 4.53 | -0.22 | 0.10 | 0.10 | 2.74 | 0.52 | 0.08 | -0.12 | 0.03 | 0.04 | 2.386 | 0.233 | 5.20 | 17.4 |
| 2.3 | 3.87 | 6.77 | 4.75 | -0.26 | 0.04 | 0.10 | 2.82 | 1.60 | 0.24 | -0.50 | 0.12 | -0.01 | 2.290 | 0.339 | 7.90 | 16.8 |
| 2.4 | 3.77 | 6.17 | 4.89 | 0.26 | -0.10 | 0.29 | 1.86 | 3.19 | 0.61 | -0.70 | 0.08 | 0.00 | 2.263 | 0.418 | 10.16 | 16.5 |
| 2.5 | 3.61 | 4.47 | 4.70 | 0.58 | -0.08 | 0.34 | 1.47 | 3.25 | 0.99 | -0.21 | -0.10 | 0.32 | 2.113 | 0.451 | 11.42 | 14.8 |
| 2.6 | 3.99 | 4.09 | 4.42 | 0.38 | 0.04 | 0.07 | 1.13 | 2.49 | 0.93 | 0.01 | 0.00 | 0.49 | 2.074 | 0.366 | 9.64 | 13.7 |
| 2.7 | 4.29 | 4.13 | 4.70 | 0.30 | -0.27 | -0.23 | 1.24 | 2.13 | 0.94 | 0.11 | -0.01 | 0.49 | 2.118 | 0.339 | 9.27 | 14.1 |
| 2.8 | 4.33 | 4.46 | 4.54 | 0.07 | -0.10 | -0.54 | 1.53 | 2.24 | 1.55 | 0.20 | -0.58 | 0.16 | 2.148 | 0.413 | 11.72 | 14.9 |
| 2.9 | 4.28 | 4.17 | 3.91 | -0.11 | 0.47 | -0.36 | 1.45 | 2.72 | 1.41 | -0.18 | -0.33 | -0.26 | 2.079 | 0.447 | 13.14 | 14.3 |
| 3.0 | 4.67 | 3.59 | 3.97 | 0.29 | 0.32 | -0.05 | 1.70 | 2.42 | 1.00 | -0.26 | -0.05 | -0.32 | 2.061 | 0.414 | 12.59 | 13.9 |
| 3.1 | 4.43 | 3.95 | 4.22 | 0.37 | 0.39 | 0.13 | 2.37 | 2.09 | 1.03 | -0.08 | -0.07 | -0.23 | 2.096 | 0.437 | 13.73 | 14.4 |
| 3.2 | 3.91 | 4.13 | 4.31 | 0.39 | 0.38 | 0.27 | 2.37 | 2.58 | 1.15 | 0.05 | 0.16 | -0.11 | 2.087 | 0.488 | 15.82 | 14.7 |
| 3.3 | 3.77 | 3.63 | 4.29 | 0.37 | 0.23 | 0.31 | 2.34 | 3.11 | 1.40 | 0.09 | 0.19 | 0.12 | 2.051 | 0.557 | 18.62 | 15.0 |
| 3.4 | 3.50 | 2.73 | 4.11 | 0.39 | 0.11 | 0.10 | 2.37 | 2.84 | 1.38 | 0.26 | 0.18 | 0.29 | 1.941 | 0.565 | 19.46 | 13.9 |
| 3.5 | 3.35 | 2.84 | 4.26 | 0.30 | 0.11 | -0.04 | 2.07 | 2.08 | 1.34 | 0.35 | -0.02 | 0.22 | 1.926 | 0.476 | 16.87 | 12.6 |
| 3.6 | 3.65 | 3.09 | 4.39 | 0.17 | 0.34 | -0.11 | 2.11 | 2.18 | 1.58 | 0.50 | 0.04 | 0.16 | 1.989 | 0.493 | 17.97 | 13.5 |
| 3.7 | 3.47 | 3.00 | 4.26 | -0.09 | 0.37 | -0.17 | 2.57 | 2.34 | 1.99 | 0.49 | 0.21 | 0.01 | 1.978 | 0.581 | 21.81 | 14.2 |
| 3.8 | 2.84 | 2.60 | 3.79 | -0.27 | 0.27 | 0.03 | 2.63 | 2.30 | 2.10 | 0.27 | 0.42 | -0.11 | 1.864 | 0.629 | 24.22 | 13.5 |
| 3.9 | 2.48 | 2.44 | 3.60 | -0.10 | 0.06 | 0.12 | 2.08 | 1.87 | 1.85 | 0.09 | 0.38 | 0.08 | 1.771 | 0.545 | 21.55 | 11.3 |
| 4.0 | 2.73 | 2.65 | 3.67 | -0.09 | 0.08 | 0.06 | 1.71 | 1.54 | 1.79 | 0.25 | 0.36 | 0.16 | 1.799 | 0.467 | 18.95 | 10.6 |
| 4.1 | 2.86 | 2.98 | 3.60 | -0.28 | -0.05 | -0.03 | 1.73 | 1.55 | 1.92 | 0.18 | 0.42 | 0.19 | 1.836 | 0.472 | 19.60 | 11.2 |
| 4.2 | 2.94 | 3.00 | 3.39 | -0.27 | -0.14 | -0.09 | 1.73 | 1.86 | 1.92 | -0.05 | 0.33 | 0.15 | 1.834 | 0.501 | 21.31 | 11.5 |
| 4.3 | 2.89 | 2.73 | 3.25 | -0.12 | -0.18 | -0.10 | 1.79 | 1.84 | 1.74 | -0.12 | 0.23 | 0.14 | 1.792 | 0.501 | 21.82 | 11.0 |
| 4.4 | 2.88 | 2.71 | 3.30 | -0.02 | -0.12 | -0.21 | 1.75 | 1.67 | 1.62 | -0.13 | 0.21 | 0.16 | 1.784 | 0.471 | 21.02 | 10.6 |
| 4.5 | 2.85 | 2.74 | 3.32 | 0.06 | -0.22 | -0.29 | 1.85 | 1.61 | 1.59 | -0.06 | 0.20 | -0.02 | 1.787 | 0.472 | 21.51 | 10.7 |
| 4.6 | 2.64 | 2.76 | 3.30 | 0.06 | -0.16 | -0.17 | 1.78 | 1.59 | 1.52 | -0.02 | 0.09 | -0.14 | 1.764 | 0.461 | 21.51 | 10.2 |
| 4.7 | 2.63 | 2.77 | 3.42 | 0.04 | -0.12 | -0.09 | 1.66 | 1.53 | 1.44 | 0.02 | 0.19 | -0.10 | 1.768 | 0.436 | 20.79 | 10.0 |
| 4.8 | 2.57 | 2.82 | 3.54 | 0.08 | -0.31 | -0.11 | 1.50 | 1.53 | 1.49 | -0.05 | 0.17 | -0.12 | 1.776 | 0.425 | 20.67 | 10.0 |
| 4.9 | 2.71 | 2.80 | 3.60 | 0.20 | -0.31 | -0.03 | 1.39 | 1.58 | 1.66 | 0.04 | -0.07 | -0.18 | 1.796 | 0.429 | 21.31 | 10.2 |
| 5.0 | 2.76 | 2.68 | 3.43 | 0.16 | -0.12 | 0.04 | 1.45 | 1.58 | 1.80 | 0.21 | -0.16 | -0.15 | 1.778 | 0.453 | 22.96 | 10.2 |
| 5.1 | 2.68 | 2.63 | 3.33 | 0.03 | 0.01 | 0.10 | 1.37 | 1.33 | 1.61 | 0.23 | -0.04 | -0.08 | 1.746 | 0.412 | 21.31 | 9.4 |
| 5.2 | 2.81 | 2.86 | 3.52 | -0.02 | -0.03 | 0.06 | 1.27 | 1.28 | 1.67 | 0.23 | 0.04 | -0.04 | 1.794 | 0.392 | 20.69 | 9.9 |
| 5.3 | 2.83 | 2.82 | 3.34 | -0.12 | -0.05 | 0.06 | 1.30 | 1.36 | 1.80 | 0.20 | 0.04 | -0.05 | 1.781 | 0.418 | 22.44 | 9.9 |
| 5.4 | 2.91 | 2.86 | 3.33 | -0.12 | -0.08 | 0.10 | 1.20 | 1.22 | 1.62 | 0.14 | 0.07 | -0.04 | 1.783 | 0.378 | 20.71 | 9.6 |
| 5.5 | 3.04 | 3.00 | 3.42 | -0.15 | -0.12 | 0.12 | 1.28 | 1.22 | 1.62 | 0.12 | 0.05 | 0.00 | 1.816 | 0.378 | 21.08 | 10.0 |
| 5.6 | 3.03 | 3.04 | 3.50 | -0.14 | -0.15 | 0.13 | 1.29 | 1.23 | 1.63 | 0.09 | 0.02 | 0.07 | 1.825 | 0.379 | 21.52 | 10.1 |
| 5.7 | 3.19 | 3.21 | 3.62 | -0.19 | -0.17 | 0.07 | 1.26 | 1.17 | 1.73 | 0.08 | -0.07 | 0.14 | 1.865 | 0.372 | 21.47 | 10.6 |
| 5.8 | 3.28 | 3.41 | 3.60 | -0.21 | -0.06 | -0.03 | 1.50 | 1.39 | 1.95 | -0.02 | -0.13 | 0.13 | 1.900 | 0.425 | 24.96 | 11.5 |
| 5.9 | 3.09 | 3.25 | 3.43 | -0.13 | -0.02 | -0.06 | 1.60 | 1.63 | 2.06 | -0.09 | -0.07 | 0.07 | 1.864 | 0.472 | 28.22 | 11.5 |
| 6.0 | 3.04 | 3.13 | 3.25 | -0.07 | -0.03 | -0.06 | 1.47 | 1.50 | 1.96 | -0.04 | -0.08 | 0.03 | 1.828 | 0.449 | 27.28 | 10.8 |
| 6.1 | 3.10 | 3.20 | 3.29 | -0.10 | 0.04 | -0.06 | 1.41 | 1.46 | 1.79 | -0.05 | -0.09 | 0.01 | 1.838 | 0.422 | 26.10 | 10.7 |
| 6.2 | 3.21 | 3.32 | 3.48 | -0.05 | 0.07 | -0.04 | 1.33 | 1.40 | 1.72 | -0.06 | -0.03 | -0.03 | 1.870 | 0.397 | 24.97 | 10.9 |
| 6.3 | 3.48 | 3.52 | 3.70 | -0.03 | 0.04 | 0.00 | 1.43 | 1.56 | 1.92 | -0.04 | 0.01 | -0.03 | 1.935 | 0.423 | 27.03 | 12.0 |
| 6.4 | 3.47 | 3.43 | 3.56 | -0.03 | 0.04 | 0.02 | 1.75 | 1.76 | 2.21 | -0.03 | 0.00 | 0.00 | 1.932 | 0.493 | 32.00 | 12.6 |
| 6.5 | 3.28 | 3.35 | 3.33 | -0.01 | 0.06 | -0.02 | 1.81 | 1.75 | 2.12 | -0.01 | 0.01 | 0.02 | 1.890 | 0.501 | 32.97 | 12.1 |
| 6.6 | 3.22 | 3.37 | 3.44 | -0.05 | 0.06 | -0.03 | 1.68 | 1.69 | 1.93 | 0.04 | 0.05 | -0.03 | 1.888 | 0.468 | 31.33 | 11.8 |
| 6.7 | 3.38 | 3.56 | 3.67 | -0.12 | 0.05 | -0.01 | 1.57 | 1.66 | 1.97 | -0.01 | 0.07 | -0.07 | 1.933 | 0.448 | 30.45 | 12.2 |
| 6.8 | 3.62 | 3.76 | 3.88 | -0.06 | 0.05 | 0.07 | 1.66 | 1.84 | 2.15 | -0.11 | 0.11 | -0.10 | 1.994 | 0.472 | 32.55 | 13.2 |
| 6.9 | 3.79 | 3.83 | 3.94 | 0.01 | -0.01 | 0.16 | 1.92 | 2.10 | 2.50 | -0.05 | 0.16 | -0.03 | 2.035 | 0.534 | 37.35 | 14.3 |
| 7.0 | 3.75 | 3.81 | 3.76 | -0.03 | -0.09 | 0.14 | 2.23 | 2.36 | 2.74 | -0.01 | 0.13 | 0.09 | 2.033 | 0.601 | 42.62 | 15.0 |
| 7.1 | 3.65 | 3.70 | 3.84 | -0.05 | -0.12 | 0.04 | 2.43 | 2.65 | 2.81 | -0.02 | 0.07 | 0.12 | 2.035 | 0.646 | 46.45 | 15.5 |
| 7.2 | 3.39 | 3.36 | 3.64 | -0.07 | -0.09 | -0.01 | 2.57 | 2.79 | 3.45 | -0.05 | 0.02 | 0.08 | 2.001 | 0.734 | 53.54 | 16.1 |
| 7.3 | 3.27 | 3.16 | 2.88 | -0.04 | -0.07 | 0.01 | 2.34 | 2.56 | 3.22 | -0.10 | 0.04 | 0.04 | 1.900 | 0.712 | 52.69 | 14.9 |
| 7.4 | 3.66 | 3.45 | 3.17 | 0.01 | -0.11 | 0.05 | 2.25 | 2.39 | 2.78 | -0.10 | 0.01 | 0.08 | 1.956 | 0.633 | 47.44 | 14.4 |
| 7.5 | 3.96 | 3.75 | 3.46 | 0.05 | -0.06 | -0.02 | 2.87 | 2.81 | 3.13 | -0.09 | -0.06 | 0.10 | 2.058 | 0.714 | 54.28 | 16.6 |
| 7.6 | 3.48 | 3.47 | 3.22 | 0.06 | 0.02 | -0.02 | 3.35 | 3.29 | 3.58 | -0.06 | -0.01 | 0.02 | 2.024 | 0.841 | 64.82 | 17.9 |
| 7.7 | 3.21 | 3.16 | 2.77 | 0.09 | 0.01 | 0.09 | 3.33 | 3.35 | 3.61 | -0.05 | 0.05 | 0.08 | 1.954 | 0.878 | 68.51 | 17.7 |
| 7.8 | 3.06 | 2.98 | 2.55 | 0.11 | -0.01 | -0.05 | 3.38 | 3.40 | 3.43 | 0.03 | 0.08 | 0.21 | 1.912 | 0.891 | 70.40 | 17.5 |
| 7.9 | 3.06 | 2.86 | 2.59 | 0.04 | -0.08 | -0.16 | 3.45 | 3.40 | 3.19 | 0.08 | 0.09 | 0.06 | 1.900 | 0.881 | 70.52 | 17.3 |
| 8.0 | 2.99 | 2.83 | 2.95 | -0.02 | -0.06 | -0.06 | 3.87 | 3.53 | 3.35 | 0.05 | 0.03 | -0.01 | 1.943 | 0.923 | 74.84 | 18.3 |
| 8.1 | 2.43 | 2.69 | 2.85 | -0.03 | -0.06 | -0.07 | 4.28 | 3.76 | 3.92 | 0.01 | 0.09 | 0.04 | 1.930 | 1.033 | 84.78 | 20.0 |
| 8.2 | 1.64 | 2.38 | 2.39 | 0.00 | -0.13 | -0.09 | 4.20 | 4.10 | 4.32 | -0.03 | 0.08 | -0.02 | 1.851 | 1.137 | 94.47 | 21.5 |
| 8.3 | 1.16 | 1.66 | 1.62 | 0.04 | -0.16 | -0.03 | 3.61 | 4.12 | 4.38 | 0.00 | 0.05 | -0.04 | 1.700 | 1.187 | 99.86 | 21.9 |
| 8.4 | 1.29 | 1.27 | 1.07 | 0.02 | -0.20 | 0.00 | 3.13 | 3.68 | 3.93 | 0.03 | 0.00 | -0.03 | 1.579 | 1.133 | 96.48 | 20.4 |
| 8.5 | 1.39 | 1.15 | 0.94 | 0.00 | -0.18 | 0.03 | 3.16 | 3.36 | 3.43 | 0.04 | -0.09 | 0.00 | 1.528 | 1.084 | 93.41 | 19.3 |
| 8.6 | 1.17 | 1.10 | 1.00 | -0.02 | -0.11 | 0.01 | 3.07 | 3.08 | 3.10 | 0.02 | -0.11 | 0.04 | 1.476 | 1.045 | 91.09 | 18.3 |
| 8.7 | 1.12 | 1.14 | 1.11 | -0.02 | -0.10 | -0.03 | 2.88 | 2.86 | 2.97 | 0.00 | -0.11 | 0.04 | 1.456 | 0.997 | 87.95 | 17.1 |
| 8.8 | 1.01 | 1.21 | 1.07 | 0.00 | -0.05 | -0.03 | 2.77 | 2.81 | 2.96 | 0.00 | -0.13 | 0.00 | 1.440 | 0.988 | 88.09 | 16.9 |
| 8.9 | 0.94 | 1.10 | 0.94 | 0.00 | -0.04 | 0.00 | 2.51 | 2.78 | 2.82 | 0.01 | -0.09 | 0.01 | 1.392 | 0.971 | 87.61 | 16.5 |
| 9.0 | 1.01 | 0.98 | 0.92 | -0.01 | -0.04 | -0.01 | 2.30 | 2.60 | 2.59 | 0.01 | -0.10 | 0.03 | 1.351 | 0.925 | 84.35 | 15.3 |
| 9.1 | 1.08 | 0.93 | 1.03 | -0.01 | -0.03 | -0.02 | 2.16 | 2.36 | 2.45 | 0.01 | -0.13 | 0.03 | 1.332 | 0.872 | 80.44 | 14.0 |
| 9.2 | 1.19 | 1.04 | 1.01 | -0.03 | 0.04 | -0.02 | 2.03 | 2.09 | 2.40 | -0.01 | -0.14 | 0.03 | 1.325 | 0.821 | 76.51 | 12.8 |
| 9.3 | 1.29 | 1.22 | 1.03 | 0.01 | 0.06 | -0.03 | 2.01 | 2.00 | 2.24 | -0.03 | -0.06 | 0.03 | 1.337 | 0.780 | 73.49 | 11.9 |
| 9.4 | 1.26 | 1.29 | 1.05 | 0.04 | 0.03 | -0.04 | 1.94 | 1.92 | 2.11 | 0.02 | -0.05 | 0.02 | 1.326 | 0.750 | 71.45 | 11.2 |
| 9.5 | 1.34 | 1.43 | 1.14 | 0.00 | 0.03 | -0.05 | 1.73 | 1.77 | 1.86 | 0.06 | -0.06 | 0.01 | 1.325 | 0.673 | 64.78 | 9.6 |
| 9.6 | 1.57 | 1.66 | 1.43 | -0.04 | 0.05 | -0.04 | 1.57 | 1.65 | 1.69 | 0.03 | -0.06 | 0.00 | 1.380 | 0.593 | 57.73 | 8.3 |
| 9.7 | 1.92 | 2.04 | 1.77 | -0.05 | 0.07 | -0.03 | 1.55 | 1.63 | 1.71 | 0.00 | -0.04 | 0.00 | 1.487 | 0.548 | 53.88 | 8.3 |
| 9.8 | 2.20 | 2.41 | 2.03 | -0.03 | 0.07 | -0.02 | 1.74 | 1.93 | 1.88 | -0.03 | -0.01 | 0.00 | 1.596 | 0.580 | 57.62 | 9.8 |
| 9.9 | 2.37 | 2.50 | 2.24 | 0.01 | 0.04 | -0.03 | 1.97 | 2.33 | 2.10 | -0.02 | 0.02 | 0.01 | 1.666 | 0.639 | 64.12 | 11.3 |
| 10.0 | 2.46 | 2.43 | 2.29 | 0.01 | 0.05 | -0.03 | 2.28 | 2.69 | 2.44 | 0.01 | -0.02 | 0.00 | 1.708 | 0.723 | 73.33 | 13.0 |
| 10.1 | 2.39 | 2.21 | 2.21 | -0.02 | 0.10 | -0.03 | 2.46 | 2.84 | 2.53 | 0.02 | 0.03 | 0.01 | 1.693 | 0.771 | 78.95 | 13.7 |
| 10.2 | 2.60 | 2.29 | 2.53 | -0.02 | 0.05 | -0.05 | 2.66 | 2.89 | 2.70 | 0.00 | 0.11 | 0.01 | 1.757 | 0.782 | 80.85 | 14.4 |
| 10.3 | 2.60 | 2.37 | 2.59 | -0.02 | -0.04 | -0.06 | 3.32 | 3.37 | 3.42 | 0.00 | 0.10 | -0.03 | 1.834 | 0.919 | 95.94 | 17.4 |
| 10.4 | 1.98 | 1.90 | 2.05 | -0.02 | -0.08 | -0.02 | 3.81 | 3.87 | 4.03 | 0.00 | 0.04 | -0.05 | 1.782 | 1.095 | 115.47 | 20.3 |
| 10.5 | 1.40 | 1.24 | 1.33 | -0.02 | -0.04 | 0.01 | 3.64 | 3.85 | 4.12 | -0.01 | -0.02 | -0.02 | 1.646 | 1.177 | 125.25 | 21.5 |
| 10.6 | 1.26 | 1.05 | 0.83 | -0.01 | 0.01 | 0.01 | 3.54 | 3.54 | 3.95 | 0.00 | 0.02 | 0.00 | 1.561 | 1.178 | 126.57 | 21.4 |
| 10.7 | 0.97 | 0.90 | 0.52 | -0.03 | -0.07 | -0.01 | 3.56 | 3.67 | 3.61 | 0.00 | 0.06 | 0.02 | 1.500 | 1.205 | 130.64 | 22.1 |
| 10.8 | 0.76 | 0.54 | 0.54 | -0.03 | -0.12 | -0.01 | 3.41 | 3.46 | 3.48 | -0.03 | -0.02 | 0.01 | 1.435 | 1.203 | 131.64 | 22.2 |
| 10.9 | 0.59 | 0.56 | 0.25 | -0.01 | -0.04 | -0.01 | 3.41 | 3.34 | 3.54 | -0.03 | -0.10 | 0.03 | 1.401 | 1.224 | 135.17 | 22.8 |
| 11.0 | 0.25 | 0.30 | -0.10 | 0.01 | 0.02 | -0.05 | 3.30 | 3.46 | 3.26 | -0.03 | -0.05 | 0.02 | 1.322 | 1.263 | 140.82 | 24.4 |
| 11.1 | 0.06 | -0.07 | -0.13 | 0.01 | -0.01 | -0.04 | 3.01 | 3.20 | 2.87 | 0.00 | -0.02 | -0.01 | 1.221 | 1.239 | 139.35 | 24.5 |
| 11.2 | 0.01 | -0.12 | -0.02 | -0.01 | 0.01 | -0.03 | 2.78 | 2.90 | 2.76 | 0.01 | -0.05 | -0.01 | 1.178 | 1.196 | 135.73 | 23.7 |
| 11.3 | -0.01 | -0.16 | -0.07 | -0.03 | 0.04 | -0.03 | 2.61 | 2.73 | 2.76 | -0.02 | -0.01 | -0.03 | 1.144 | 1.179 | 135.01 | 23.6 |
| 11.4 | -0.02 | -0.12 | -0.23 | 0.00 | 0.01 | 0.00 | 2.51 | 2.60 | 2.71 | -0.03 | 0.01 | -0.02 | 1.115 | 1.169 | 135.06 | 23.6 |
| 11.5 | -0.13 | -0.21 | -0.41 | 0.01 | 0.00 | -0.01 | 2.44 | 2.61 | 2.56 | 0.00 | 0.00 | 0.00 | 1.073 | 1.183 | 137.86 | 24.7 |
| 11.6 | -0.27 | -0.42 | -0.57 | -0.01 | 0.00 | -0.02 | 2.23 | 2.50 | 2.31 | 0.00 | 0.01 | 0.00 | 0.991 | 1.185 | 139.29 | 26.2 |
| 11.7 | -0.25 | -0.62 | -0.58 | -0.01 | -0.02 | -0.02 | 1.98 | 2.20 | 1.99 | -0.01 | 0.01 | 0.00 | 0.903 | 1.140 | 135.13 | 26.6 |
| 11.8 | -0.21 | -0.58 | -0.51 | 0.01 | -0.03 | -0.03 | 1.83 | 1.85 | 1.75 | -0.03 | -0.01 | -0.01 | 0.845 | 1.070 | 127.93 | 25.8 |
| 12.0 | -0.07 | -0.36 | -0.26 | 0.02 | -0.02 | -0.01 | 1.56 | 1.53 | 1.45 | 0.02 | -0.03 | -0.01 | 0.806 | 0.939 | 114.21 | 22.3 |
| 12.5 | 0.27 | 0.18 | 0.18 | -0.01 | 0.01 | -0.02 | 1.14 | 0.97 | 1.06 | 0.00 | -0.02 | -0.01 | 0.802 | 0.658 | 83.41 | 12.9 |
| 13.0 | 0.61 | 0.59 | 0.44 | 0.00 | -0.02 | -0.02 | 1.09 | 1.20 | 1.06 | -0.01 | -0.03 | 0.00 | 0.946 | 0.590 | 77.76 | 8.6 |
| 13.5 | 0.67 | 0.57 | 0.51 | 0.00 | 0.02 | -0.01 | 1.16 | 0.99 | 1.05 | 0.01 | -0.01 | -0.02 | 0.949 | 0.562 | 76.93 | 7.8 |
| 14.0 | 0.80 | 0.67 | 0.69 | 0.00 | 0.01 | -0.01 | 1.11 | 1.04 | 0.99 | 0.00 | -0.02 | 0.00 | 0.997 | 0.524 | 74.35 | 6.5 |
| 14.5 | 0.70 | 0.74 | 0.73 | 0.00 | 0.01 | 0.00 | 0.89 | 0.80 | 0.79 | -0.01 | 0.00 | 0.00 | 0.956 | 0.434 | 63.72 | 4.7 |
| 15.0 | 1.17 | 1.12 | 1.13 | -0.01 | 0.02 | -0.01 | 0.77 | 0.79 | 0.77 | -0.02 | 0.01 | -0.01 | 1.122 | 0.345 | 52.50 | 2.9 |
| 15.5 | 1.80 | 1.87 | 1.73 | 0.01 | 0.01 | -0.01 | 1.26 | 1.24 | 1.29 | -0.01 | -0.01 | 0.00 | 1.414 | 0.447 | 70.19 | 6.2 |
| 16.0 | 1.39 | 1.06 | 1.09 | 0.01 | -0.01 | -0.01 | 2.10 | 1.90 | 1.89 | 0.01 | 0.00 | -0.02 | 1.317 | 0.745 | 120.74 | 11.1 |
| 16.5 | 0.66 | 0.64 | 0.76 | 0.00 | -0.02 | -0.01 | 1.90 | 1.59 | 1.58 | -0.01 | 0.01 | 0.00 | 1.120 | 0.754 | 126.09 | 11.5 |
| 17.0 | 0.30 | 0.38 | 0.36 | 0.00 | 0.02 | 0.00 | 1.46 | 1.51 | 1.37 | 0.01 | 0.01 | -0.02 | 0.957 | 0.756 | 130.22 | 13.0 |
| 17.5 | 0.15 | 0.26 | 0.36 | -0.01 | 0.01 | -0.01 | 1.05 | 1.09 | 0.98 | 0.01 | 0.01 | -0.02 | 0.815 | 0.638 | 113.09 | 12.0 |
| 18.0 | 0.61 | 0.72 | 0.70 | 0.00 | 0.01 | 0.01 | 0.83 | 0.77 | 0.70 | 0.01 | 0.01 | 0.00 | 0.920 | 0.416 | 75.86 | 4.7 |
| 18.5 | 1.19 | 1.30 | 1.33 | 0.00 | 0.03 | 0.00 | 1.16 | 1.21 | 1.27 | 0.00 | 0.03 | 0.02 | 1.232 | 0.494 | 92.56 | 5.7 |
| 19.0 | 0.89 | 0.99 | 0.98 | 0.00 | 0.00 | -0.01 | 1.80 | 1.87 | 1.84 | -0.01 | 0.02 | 0.01 | 1.230 | 0.747 | 143.78 | 11.0 |
| 19.5 | 0.26 | 0.15 | 0.30 | 0.00 | -0.02 | 0.01 | 1.71 | 1.75 | 1.78 | -0.01 | 0.01 | -0.01 | 0.999 | 0.874 | 172.73 | 16.1 |
| 20.0 | -0.03 | -0.24 | -0.20 | 0.01 | -0.02 | 0.00 | 1.44 | 1.59 | 1.47 | -0.01 | 0.01 | -0.01 | 0.822 | 0.912 | 184.85 | 20.8 |
| 20.5 | 0.25 | 0.16 | 0.16 | 0.01 | 0.02 | 0.00 | 0.95 | 0.85 | 0.91 | 0.00 | 0.00 | 0.00 | 0.744 | 0.605 | 125.78 | 12.7 |
| 21.0 | 0.29 | 0.51 | 0.32 | 0.00 | -0.01 | -0.01 | 1.06 | 1.17 | 0.93 | 0.00 | 0.00 | -0.01 | 0.863 | 0.610 | 129.92 | 10.3 |
| 21.5 | -0.17 | -0.27 | -0.24 | 0.00 | -0.01 | -0.01 | 1.44 | 1.21 | 1.29 | 0.01 | -0.03 | -0.01 | 0.744 | 0.882 | 192.23 | 22.2 |
| 22.0 | -0.15 | -0.12 | -0.11 | 0.01 | 0.00 | -0.01 | 0.74 | 0.78 | 0.76 | 0.00 | -0.02 | 0.00 | 0.567 | 0.671 | 149.66 | 21.9 |
| 22.5 | -0.07 | -0.12 | -0.09 | 0.00 | 0.02 | 0.01 | 0.92 | 0.79 | 0.82 | 0.00 | 0.00 | 0.00 | 0.615 | 0.687 | 156.70 | 20.2 |

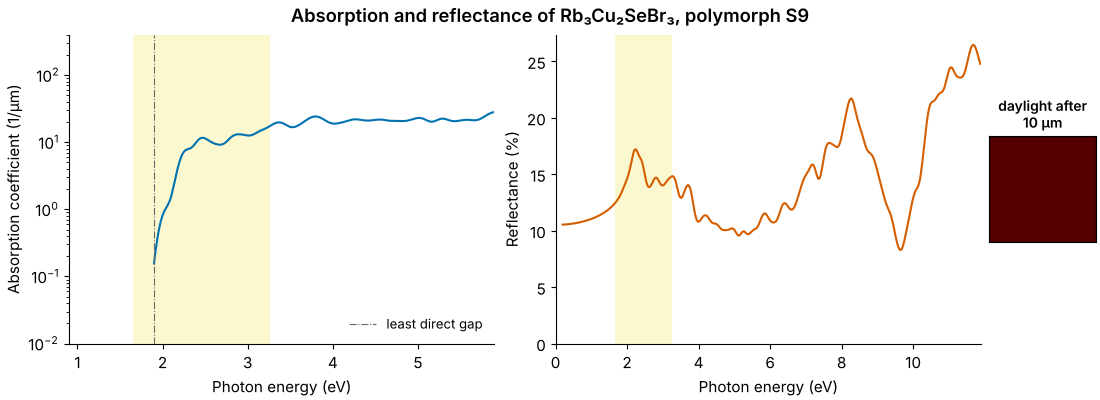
The absorption coefficient of the mean permittivity (left), and the reflectance face on as a mean over polarisations, smoothed by 0.05 eV (middle), moved up by 0.68 eV to HSE06's gap. Yellow marks the visible range. The square is the colour of daylight after 10 µm of the crystal, with no loss to reflection.

Daylight that has passed 10 µm of the crystal has the CIELAB coordinates L* 11, a* 48, b* 19, which is dark red. With no shift it has L* 0, a* 0, b* 0, which is black. Daylight and the eye are the CIE's standards, D65 and the observer of 1931.

These are the most prominent peaks of the mean ε₂ between bands below 12 eV, after smoothing by 0.1 eV. The shares are those of the transitions within 0.25 eV of each, by the shells on which they start and end.

| Energy (eV) | ε₂ | Largest shares |
| --- | --- | --- |
| 3.74 | 2.20 | Cu d → Cu d 24%, Cu d → Se p 17% and Cu d → Cu p 16% |
| 8.20 | 4.04 | Br p → Rb d 19% and Cu d → Rb d 10% |
| 10.50 | 3.79 | Br p → Rb d 31% and Cu d → Rb d 17% |

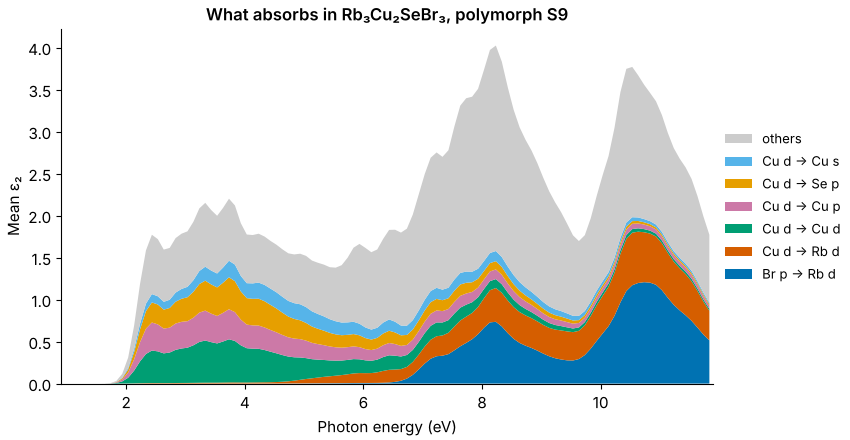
The mean ε₂, moved up by 0.68 eV to HSE06's gap, smoothed by 0.1 eV and split by the shells on which its transitions start and end. The shares are those at the coarser mesh's points, by the states' weights in the atoms' spheres.

#### Energy loss and films

A fast electron loses energy in proportion to −Im(1/ε), which peaks at a plasmon, where ε₁ passes through zero. A peak at which ε₁ stays far from zero comes from transitions between bands, and the main plasmon can lie above the range shown. Local fields, which are left out, move such peaks, and transitions above 30 eV count here only by their static part. The curve is highest near the end of its range, and isn't reliable there, since local fields can damp such a rise strongly and the calculated bands are running out.

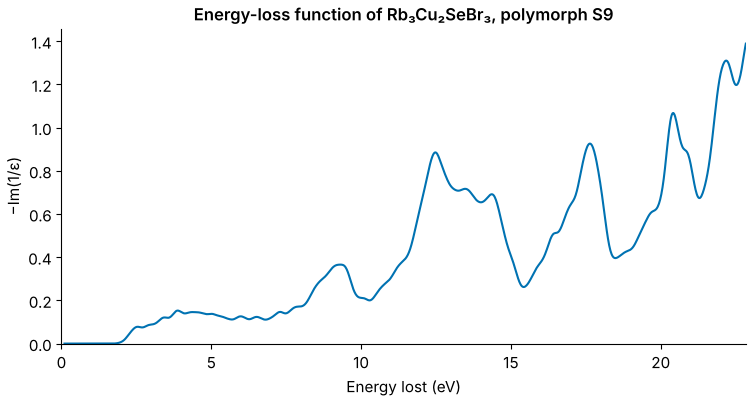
The loss function of the mean permittivity, as fast electrons would see it at small angles, moved up by 0.68 eV to HSE06's gap, smoothed by 0.1 eV.

| Peak (eV) | −Im(1/ε) | ε₁ there | ε₂ there |
| --- | --- | --- | --- |
| 9.30 | 0.37 | 1.18 | 2.09 |
| 12.48 | 0.89 | 0.19 | 1.07 |
| 17.64 | 0.93 | 0.37 | 0.92 |
| 20.42 | 1.07 | 0.09 | 0.89 |

A free-standing film of thickness d passes the share |(1 − r²) e^(iδ) / (1 − r² e^(2iδ))|² of the light, with r = (√ε − 1)/(√ε + 1) and δ = 2π √ε d/λ. The table gives it in %, for the mean permittivity.

| Wavelength (nm) | 50 nm | 200 nm | 1000 nm |
| --- | --- | --- | --- |
| 193 | 16.6 | 0.1 | 0.0 |
| 248 | 28.1 | 0.9 | 0.0 |
| 355 | 32.6 | 2.7 | 0.0 |
| 405 | 35.7 | 5.9 | 0.0 |
| 486 | 39.2 | 9.7 | 0.0 |
| 589 | 51.7 | 42.3 | 14.4 |
| 656 | 64.1 | 63.8 | 58.6 |
| 1064 | 84.8 | 78.4 | 81.1 |
| 1550 | 92.3 | 64.7 | 65.4 |
| 2500 | 96.9 | 72.9 | 66.5 |

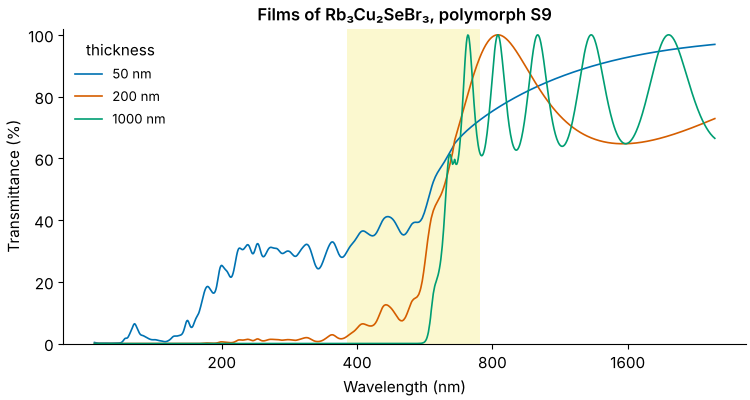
The transmittance of free-standing films of fine grains, with their interference fringes, moved up by 0.68 eV to HSE06's gap. Yellow marks the visible range.

#### Refractive index

Under the gap the principal indices are the roots of the tensor's eigenvalues, and the birefringence is the greatest less the least. The lattice's part, which lowers the index in the infrared, is left out.

| Wavelength (nm) | Least | Middle | Greatest | Mean | Birefringence |
| --- | --- | --- | --- | --- | --- |
| 1064 | 1.939 | 2.034 | 2.058 | 2.010 | 0.119 |
| 1550 | 1.920 | 2.000 | 2.024 | 1.982 | 0.104 |
| 2500 | 1.911 | 1.985 | 2.008 | 1.968 | 0.098 |
| 5000 | 1.906 | 1.978 | 2.001 | 1.962 | 0.095 |

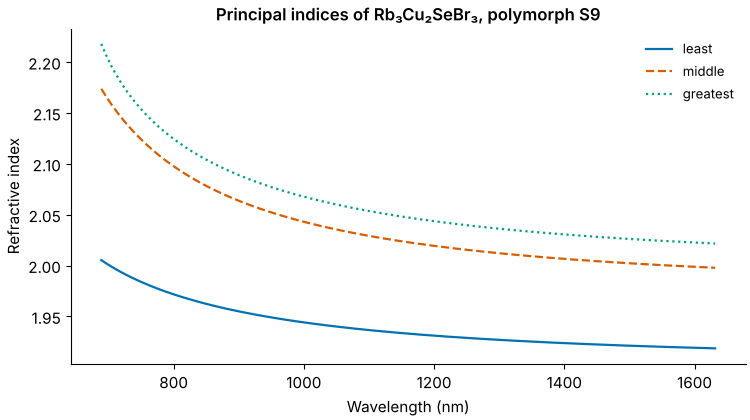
The three principal refractive indices where the crystal doesn't absorb by direct transitions, moved up by 0.68 eV to HSE06's gap. The lattice's part is left out.

Up to 1.42 eV the mean permittivity fits Sellmeier's form n² = 2.8342 + 1.0086 λ²/(λ² − 0.18816), with λ in µm, and misses by 2.0e-04 as a root mean square. From it come the group index, n − λ dn/dλ, and the dispersion of the group velocity, λ³/(2πc²) d²n/dλ². The lattice's part, which turns the dispersion negative in the infrared, is left out.

| Wavelength (nm) | Index | Group index | Dispersion (fs²/mm) |
| --- | --- | --- | --- |
| 1064 | 2.011 | 2.131 | 844 |
| 1550 | 1.982 | 2.029 | 427 |
| 2500 | 1.968 | 1.985 | 226 |

#### Excitons

The gap is indirect, so this is the exciton between the two band edges, and not the one that light makes directly. The band structure's run gave the edges' curvatures along x, y and z, as inverse masses in units of the free electron's: 1.848, 0.504, 0.000 for holes and 4.756, 1.554, 0.000 for electrons. Their means are 0.784 and 2.103, so the reduced mass is μ = 1/(0.784 + 2.103) = 0.346. With the electronic permittivity ε = 3.84, the hydrogen model binds an exciton by 13.606 eV × μ/ε² = 319 meV, at a radius of 0.529 Å × ε/μ = 5.9 Å. That radius is under 8 Å, the least at which the model is trusted here, so the number only says that the exciton is tightly bound.

#### As a solar absorber

A film of thickness d with a mirror behind it absorbs the share 1 − exp(−2αd) of each energy in the standard spectrum AM1.5G (ASTM G173, 1000 W/m²), which gives its short-circuit current J. Its dark current is taken as the emission of a perfect absorber with its gap of 1.7210 eV, without spin–orbit coupling, at 300 K: J₀ = 2πq (kT)³ (x² + 2x + 2) exp(−x)/(h³c²) = 1.53e-23 mA/cm², with q the electron's charge and x the gap over kT. So a weak edge lowers the current, and isn't allowed to raise the open-circuit voltage, V = kT ln(J/J₀ + 1)/q. The efficiency is the greatest power on the diode's curve, J × V × the fill factor, over the sunlight's. All the sunlight above the gap would give 21.9 mA/cm² and 28.7%, which is Shockley and Queisser's limit. Defects, reflection and transport are left out.

| Thickness (nm) | J (mA/cm²) | Share of the light above the gap (%) | V (V) | Fill factor | Efficiency (%) |
| --- | --- | --- | --- | --- | --- |
| 50 | 7.70 | 35 | 1.411 | 0.910 | 9.9 |
| 100 | 10.65 | 49 | 1.419 | 0.910 | 13.8 |
| 200 | 12.78 | 58 | 1.424 | 0.910 | 16.6 |
| 500 | 14.58 | 67 | 1.427 | 0.911 | 18.9 |
| 1000 | 15.67 | 72 | 1.429 | 0.911 | 20.4 |
| 2000 | 16.43 | 75 | 1.430 | 0.911 | 21.4 |
| 5000 | 16.87 | 77 | 1.431 | 0.911 | 22.0 |

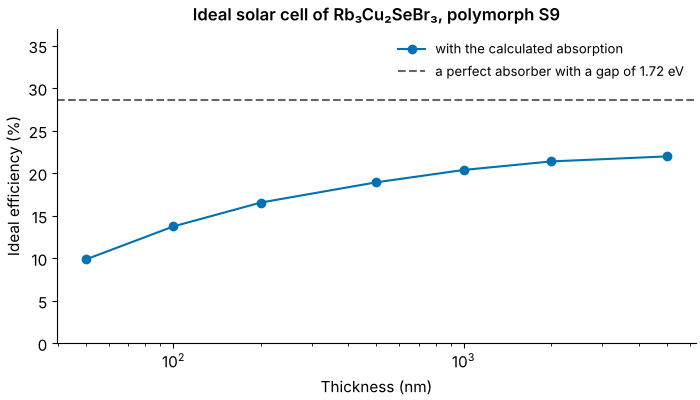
An ideal solar cell's efficiency against the film's thickness, with two passes of the light and a perfect absorber's dark current.

#### Error bars

Each value was found again from the coarser mesh's spectrum, and with the gap raised by its own error bar. Its error bar is the root of the sum of the two changes' squares. That covers the sampling of the Brillouin zone alone, and not along a₃, where both meshes have the same count. The last column has each value with r²SCAN+rVV10's own gap, and so shows how much it hangs on the functional. Neither covers excitons, local fields or the lattice's motion.

|  | Finer mesh | Coarser mesh | Gap raised by its error bar | ± | With no shift |
| --- | --- | --- | --- | --- | --- |
| Mean electronic permittivity after the shift | 3.842 | 3.833 | 3.834 | 0.013 | 4.260 |
| Least principal permittivity | 3.629 | 3.629 | 3.622 | 0.007 | 3.956 |
| Greatest principal permittivity | 3.996 | 4.010 | 3.986 | 0.018 | 4.469 |
| Mean index at 1064 nm | 2.0102 | 2.0064 | 2.0070 | 0.0049 | – |
| Birefringence at 1064 nm without local fields | 0.1191 | 0.1233 | 0.1179 | 0.0044 | – |
| Energy at which absorption first reaches 1 per µm (eV) | 2.031 | 2.086 | 2.047 | 0.057 | 1.414 |
| Absorption 0.5 eV above the least direct gap (1/µm) | 10.14 | 15.35 | 10.22 | 5.20 | 7.13 |
| Absorption 1 eV above the least direct gap (1/µm) | 13.14 | 14.17 | 13.22 | 1.03 | 9.87 |
| Ideal solar efficiency of a 500 nm film (%) | 18.94 | 16.88 | 18.67 | 2.07 | 23.16 |
| Ideal solar efficiency of a 2 µm film (%) | 21.39 | 19.34 | 21.09 | 2.07 | 25.62 |
| Solar limit of a perfect absorber with the same gap (%) | 28.66 | 28.66 | 28.38 | 0.28 | 31.80 |
| Reflectance at 589 nm (%) | 15.78 | 15.17 | 15.47 | 0.69 | 15.31 |

The error bar of HSE06's gaps is the 0.0176 eV between its two meshes, and covers the mesh alone.

#### Limits

The least gap is 0.18 eV under the least direct one, and absorption between the two, which needs a phonon, is left out.

The shift rests on HSE06. Another hybrid can give another gap, which the error bars don't cover.

The exciton's radius is too small for the hydrogen model, so its binding is only a rough size.

Local fields differ between the axes, so they can change the birefringence by far more than its error bar here. A self-consistent response to a field includes them, and this spectrum doesn't.

Gaussians at a few k-points give the absorption just above the edge as separate bumps, and what they spill under the least direct gap is cut from ε₂ but kept in ε₁. So the onset and any thin film's efficiency are rough.



## Carrier masses of Rb3Cu2SeBr3 (S9)

The bands are VASP's, in r²SCAN, with a Hubbard U where the polymorph has one.

The values are those of state S9, which stands for the polymorph.

### The bands

The cell, in Å, is the one relaxed in r²SCAN+rVV10, with 36 atoms. Tensors below are in its Cartesian frame, directions in square brackets are the nearest short multiples of its vectors, within 8°, and k-points are fractions of its reciprocal vectors.

```
    4.7374     0.0050     0.0046
   -0.0266     6.8257     0.0065
   -0.8886    -0.1696    36.2542
```

The density was found in r²SCAN without spin–orbit coupling, in VASP, with plane waves to 500 eV on a 6×4×2 mesh. rVV10, which serves the forces, is left out.

VASP printed these iterations, with the energy, its change and the residuals:

```
       N       E                     dE             d eps       ncg     rms          rms(c)
DAV:   1    -0.546794240402E+03   -0.54679E+03   -0.11616E+01 16080   0.240E+01    0.714E+01
DAV:   2    -0.546341193321E+03    0.45305E+00   -0.72302E+00 14355   0.235E+01    0.202E+01
DAV:   3    -0.546015680222E+03    0.32551E+00   -0.17222E+00 14205   0.159E+01    0.137E+01
DAV:   4    -0.546008792344E+03    0.68879E-02   -0.47115E-01 17205   0.458E+00    0.986E+00
DAV:   5    -0.545964429393E+03    0.44363E-01   -0.80867E-02 15150   0.171E+00    0.603E+00
DAV:   6    -0.545891354536E+03    0.73075E-01   -0.11876E-01 16935   0.215E+00    0.214E+00
DAV:   7    -0.545888778198E+03    0.25763E-02   -0.55952E-02 14895   0.114E+00    0.133E+00
DAV:   8    -0.545885982051E+03    0.27961E-02   -0.12202E-02 17805   0.721E-01    0.907E-01
DAV:   9    -0.545884507637E+03    0.14744E-02   -0.24638E-03 16305   0.269E-01    0.109E+00
DAV:  10    -0.545882313641E+03    0.21940E-02   -0.11472E-03 16620   0.454E-01    0.742E-01
DAV:  11    -0.545880405137E+03    0.19085E-02   -0.23614E-03 16005   0.553E-01    0.129E-01
DAV:  12    -0.545880160460E+03    0.24468E-03   -0.29750E-03 15060   0.367E-01    0.424E-01
DAV:  13    -0.545880368087E+03   -0.20763E-03   -0.23659E-03 11805   0.989E-02    0.359E-01
DAV:  14    -0.545880383662E+03   -0.15575E-04   -0.13192E-04 10365   0.389E-02    0.323E-01
DAV:  15    -0.545880393363E+03   -0.97013E-05   -0.20716E-05  7095   0.357E-02    0.322E-01
DAV:  16    -0.545880406152E+03   -0.12789E-04   -0.41658E-05  7095   0.484E-02    0.156E-01
DAV:  17    -0.545880411956E+03   -0.58037E-05   -0.35134E-05  6720   0.318E-02
   1 F= -.54588041E+03 E0= -.54588041E+03  d E =-.873877E-30
```

Transport needs the bands' slopes within a few kT of each edge, which a uniform mesh smooths over where a valley is narrow. So the levels were found on a 10×6×2 mesh, and its spacing was then halved, up to three times, wherever a band bends sharply near an edge. That gave 101 distinct k-points, 64 of them on the uniform mesh. 8 valence and 4 conduction bands come within 1.2 eV of the edges, and BoltzTraP2 fitted each by a Fourier series that reaches 134 Å in real space. The density, the levels and the fit took 2144 s on 60 CPUs (AMD EPYC).

These are the levels in eV that VASP returned at those k-points, beginning with the nearest to either edge. V1 is the highest valence level and C1 the lowest conduction level.

| k | V3 | V2 | V1 | C1 | C2 | C3 |
| --- | --- | --- | --- | --- | --- | --- |
| (0, 0.5, 0) | 0.7316 | 0.8508 | 1.2260 | 2.8681 | 3.4684 | 3.5953 |
| (0, 0.5, 0.5) | 0.7316 | 0.8508 | 1.2260 | 2.8681 | 3.4684 | 3.5953 |
| (0, 0, 0) | 0.6642 | 0.9043 | 1.0487 | 2.2841 | 2.8701 | 3.1091 |
| (0, 0, 0.5) | 0.6642 | 0.9043 | 1.0487 | 2.2841 | 2.8701 | 3.1095 |
| (0, 0, 0.25) | 0.6642 | 0.9043 | 1.0487 | 2.2841 | 2.8701 | 3.1093 |
| (0, 0.083, 0) | 0.7003 | 0.8886 | 1.0632 | 2.3178 | 2.8883 | 3.1628 |
| (0, 0.083, 0.25) | 0.7003 | 0.8886 | 1.0632 | 2.3178 | 2.8882 | 3.1630 |
| (0, 0.083, 0.5) | 0.7003 | 0.8886 | 1.0632 | 2.3178 | 2.8882 | 3.1631 |
| (0, 0.083, −0.25) | 0.7003 | 0.8886 | 1.0632 | 2.3178 | 2.8883 | 3.1629 |
| (0, 0.333, 0) | 0.7573 | 0.8355 | 1.1845 | 2.6891 | 3.2378 | 3.5339 |
| (0, 0.333, 0.5) | 0.7573 | 0.8355 | 1.1845 | 2.6891 | 3.2378 | 3.5339 |
| (0.05, 0, 0) | 0.6694 | 0.8852 | 1.0401 | 2.3619 | 2.8611 | 3.1403 |
| (0.05, 0, 0.25) | 0.6694 | 0.8852 | 1.0401 | 2.3619 | 2.8611 | 3.1405 |
| (0.05, 0, 0.5) | 0.6694 | 0.8852 | 1.0401 | 2.3619 | 2.8611 | 3.1406 |
| (0.05, 0, −0.25) | 0.6694 | 0.8852 | 1.0401 | 2.3619 | 2.8611 | 3.1404 |
| (0, 0.25, 0) | 0.7676 | 0.8326 | 1.1422 | 2.5431 | 3.0739 | 3.4356 |
| (0, 0.25, 0.25) | 0.7676 | 0.8326 | 1.1422 | 2.5431 | 3.0739 | 3.4357 |
| (0, 0.25, 0.5) | 0.7676 | 0.8326 | 1.1422 | 2.5431 | 3.0739 | 3.4357 |
| (0, 0.25, −0.25) | 0.7676 | 0.8326 | 1.1422 | 2.5431 | 3.0739 | 3.4357 |
| (0.05, −0.25, 0) | 0.7651 | 0.8103 | 1.1340 | 2.5948 | 3.0993 | 3.4636 |
| (0.05, −0.25, 0.25) | 0.7651 | 0.8103 | 1.1340 | 2.5948 | 3.0993 | 3.4636 |
| (0.05, −0.25, 0.5) | 0.7651 | 0.8103 | 1.1340 | 2.5948 | 3.0992 | 3.4637 |
| (0.05, −0.25, −0.25) | 0.7651 | 0.8103 | 1.1340 | 2.5948 | 3.0992 | 3.4636 |
| (0.1, 0.5, 0) | 0.6542 | 0.8742 | 1.1251 | 3.0037 | 3.5139 | 3.7285 |
| (0.1, 0.5, 0.5) | 0.6542 | 0.8742 | 1.1251 | 3.0037 | 3.5139 | 3.7285 |
| (0.05, −0.083, 0) | 0.6746 | 0.8712 | 1.0707 | 2.3869 | 2.8904 | 3.1885 |
| (0.05, −0.083, 0.25) | 0.6746 | 0.8712 | 1.0707 | 2.3869 | 2.8904 | 3.1886 |
| (0.05, −0.083, 0.5) | 0.6746 | 0.8712 | 1.0707 | 2.3869 | 2.8904 | 3.1888 |
| (0.05, −0.083, −0.25) | 0.6746 | 0.8712 | 1.0707 | 2.3869 | 2.8904 | 3.1887 |
| (0.1, −0.333, 0) | 0.7072 | 0.8154 | 1.1139 | 2.8502 | 3.3351 | 3.6427 |
| (0.1, −0.333, 0.5) | 0.7072 | 0.8154 | 1.1139 | 2.8502 | 3.3351 | 3.6427 |
| (0.05, 0.083, 0) | 0.7046 | 0.8803 | 1.0298 | 2.3999 | 2.8776 | 3.1997 |
| (0.05, 0.083, 0.25) | 0.7046 | 0.8803 | 1.0298 | 2.3999 | 2.8776 | 3.1998 |
| (0.05, 0.083, 0.5) | 0.7046 | 0.8803 | 1.0298 | 2.3999 | 2.8776 | 3.1999 |
| (0.05, 0.083, −0.25) | 0.7046 | 0.8803 | 1.0298 | 2.3999 | 2.8776 | 3.1998 |
| (0.05, 0.25, 0.25) | 0.7289 | 0.8611 | 1.1030 | 2.6151 | 3.0790 | 3.4648 |
| (0.05, 0.25, −0.25) | 0.7289 | 0.8611 | 1.1030 | 2.6151 | 3.0790 | 3.4648 |
| (0.05, −0.167, 0) | 0.7285 | 0.8409 | 1.1014 | 2.4705 | 2.9679 | 3.3209 |
| (0.05, −0.167, 0.25) | 0.7285 | 0.8409 | 1.1014 | 2.4705 | 2.9679 | 3.3209 |
| (0.05, −0.167, 0.5) | 0.7285 | 0.8409 | 1.1014 | 2.4705 | 2.9679 | 3.3210 |
| (0.05, −0.167, −0.25) | 0.7285 | 0.8409 | 1.1014 | 2.4705 | 2.9679 | 3.3210 |
| (0, 0.167, 0) | 0.7463 | 0.8558 | 1.0983 | 2.4110 | 2.9531 | 3.2941 |
| (0, 0.167, 0.5) | 0.7463 | 0.8558 | 1.0983 | 2.4110 | 2.9531 | 3.2943 |
| (0, 0.167, 0.25) | 0.7463 | 0.8558 | 1.0983 | 2.4110 | 2.9531 | 3.2942 |
| (0, 0.167, −0.25) | 0.7463 | 0.8558 | 1.0983 | 2.4110 | 2.9531 | 3.2941 |
| (0.1, −0.167, 0) | 0.6843 | 0.8274 | 1.0798 | 2.6298 | 3.0119 | 3.3924 |
| (0.1, −0.167, 0.5) | 0.6843 | 0.8274 | 1.0798 | 2.6298 | 3.0119 | 3.3924 |
| (0.1, 0.333, 0) | 0.6628 | 0.8948 | 1.0742 | 2.8875 | 3.2613 | 3.6513 |
| (0.1, 0.333, 0.5) | 0.6628 | 0.8948 | 1.0742 | 2.8875 | 3.2613 | 3.6513 |
| (0.05, 0.167, 0) | 0.7242 | 0.8655 | 1.0581 | 2.4906 | 2.9511 | 3.3248 |
| (0.05, 0.167, 0.25) | 0.7242 | 0.8655 | 1.0581 | 2.4906 | 2.9510 | 3.3249 |
| (0.05, 0.167, 0.5) | 0.7242 | 0.8655 | 1.0581 | 2.4906 | 2.9511 | 3.3249 |
| (0.05, 0.167, −0.25) | 0.7242 | 0.8655 | 1.0581 | 2.4906 | 2.9511 | 3.3248 |
| (0.2, −0.333, 0) | 0.6599 | 0.7862 | 1.0220 | 2.9920 | 3.4522 | 3.8084 |
| (0.2, −0.333, 0.5) | 0.6598 | 0.7862 | 1.0220 | 2.9920 | 3.4522 | 3.8084 |
| (0.2, −0.167, 0) | 0.6492 | 0.7884 | 1.0200 | 2.8491 | 3.2882 | 3.5949 |
| (0.2, −0.167, 0.5) | 0.6492 | 0.7884 | 1.0200 | 2.8491 | 3.2882 | 3.5949 |
| (0.4, 0.333, 0) | 0.5059 | 0.6669 | 1.0173 | 2.6616 | 3.2829 | 3.7457 |
| (0.4, 0.333, 0.5) | 0.5059 | 0.6669 | 1.0173 | 2.6616 | 3.2829 | 3.7457 |
| (0.1, 0, 0) | 0.6642 | 0.8541 | 1.0142 | 2.5655 | 2.8409 | 3.2303 |
| (0.1, 0, 0.5) | 0.6642 | 0.8541 | 1.0142 | 2.5655 | 2.8409 | 3.2304 |
| (0.3, 0.333, 0) | 0.5515 | 0.7334 | 1.0136 | 2.8202 | 3.2597 | 3.8685 |
| (0.3, 0.333, 0.5) | 0.5515 | 0.7334 | 1.0136 | 2.8202 | 3.2597 | 3.8685 |
| (0.2, 0.5, 0) | 0.6001 | 0.8157 | 1.0105 | 3.0912 | 3.4409 | 3.9878 |
| (0.2, 0.5, 0.5) | 0.6001 | 0.8157 | 1.0105 | 3.0912 | 3.4409 | 3.9878 |
| (0.1, 0.167, 0) | 0.6744 | 0.8638 | 1.0084 | 2.6814 | 2.9334 | 3.4016 |
| (0.1, 0.167, 0.5) | 0.6744 | 0.8638 | 1.0084 | 2.6814 | 2.9334 | 3.4016 |
| (0.5, 0.333, 0) | 0.4637 | 0.6717 | 1.0014 | 2.6401 | 3.3822 | 3.5862 |
| (0.5, 0.333, 0.5) | 0.4637 | 0.6717 | 1.0014 | 2.6401 | 3.3822 | 3.5862 |
| (0.5, 0.5, 0) | 0.4552 | 0.7051 | 0.9973 | 2.7174 | 3.2384 | 3.3565 |
| (0.5, 0.5, 0.5) | 0.4552 | 0.7051 | 0.9973 | 2.7174 | 3.2384 | 3.3565 |
| (0.4, 0.5, 0) | 0.5104 | 0.7018 | 0.9933 | 2.7841 | 3.2307 | 3.5006 |
| (0.4, 0.5, 0.5) | 0.5104 | 0.7018 | 0.9933 | 2.7841 | 3.2307 | 3.5006 |
| (0.2, 0.333, 0) | 0.5600 | 0.8624 | 0.9927 | 3.0334 | 3.2514 | 3.8096 |
| (0.2, 0.333, 0.5) | 0.5600 | 0.8624 | 0.9927 | 3.0334 | 3.2514 | 3.8096 |
| (0.3, −0.333, 0) | 0.5987 | 0.7536 | 0.9913 | 2.8902 | 3.4267 | 3.7213 |
| (0.3, −0.333, 0.5) | 0.5987 | 0.7536 | 0.9913 | 2.8902 | 3.4267 | 3.7213 |
| (0.3, 0.5, 0) | 0.6043 | 0.7103 | 0.9894 | 2.9518 | 3.3038 | 3.7975 |
| (0.3, 0.5, 0.5) | 0.6043 | 0.7103 | 0.9894 | 2.9518 | 3.3038 | 3.7975 |
| (0.4, −0.333, 0) | 0.5104 | 0.7065 | 0.9877 | 2.7288 | 3.4491 | 3.5655 |
| (0.4, −0.333, 0.5) | 0.5104 | 0.7065 | 0.9877 | 2.7288 | 3.4491 | 3.5655 |
| (0.3, 0.167, 0) | 0.5163 | 0.7840 | 0.9678 | 2.6569 | 3.4338 | 3.8617 |
| (0.3, 0.167, 0.5) | 0.5163 | 0.7840 | 0.9678 | 2.6569 | 3.4338 | 3.8617 |
| (0.2, 0.167, 0) | 0.5699 | 0.8431 | 0.9641 | 2.7792 | 3.2059 | 3.6086 |
| (0.2, 0.167, 0.5) | 0.5699 | 0.8431 | 0.9641 | 2.7792 | 3.2059 | 3.6086 |
| (0.4, 0.167, 0) | 0.5043 | 0.6986 | 0.9545 | 2.6354 | 3.4674 | 3.9313 |
| (0.4, 0.167, 0.5) | 0.5043 | 0.6986 | 0.9545 | 2.6354 | 3.4674 | 3.9313 |
| (0.3, −0.167, 0) | 0.5922 | 0.7161 | 0.9491 | 2.8190 | 3.5755 | 3.7265 |
| (0.3, −0.167, 0.5) | 0.5922 | 0.7161 | 0.9491 | 2.8190 | 3.5755 | 3.7265 |
| (0.2, 0, 0) | 0.6307 | 0.8070 | 0.9271 | 2.7462 | 3.1974 | 3.5113 |
| (0.2, 0, 0.5) | 0.6307 | 0.8070 | 0.9271 | 2.7462 | 3.1974 | 3.5113 |
| (0.5, 0.167, 0) | 0.5211 | 0.6341 | 0.9192 | 2.6877 | 3.5187 | 3.8772 |
| (0.5, 0.167, 0.5) | 0.5211 | 0.6341 | 0.9192 | 2.6877 | 3.5187 | 3.8772 |
| (0.4, −0.167, 0) | 0.5168 | 0.6574 | 0.9066 | 2.7537 | 3.6292 | 3.7563 |
| (0.4, −0.167, 0.5) | 0.5168 | 0.6574 | 0.9066 | 2.7537 | 3.6292 | 3.7563 |
| (0.3, 0, 0) | 0.6024 | 0.7251 | 0.8670 | 2.7097 | 3.6226 | 3.7611 |
| (0.3, 0, 0.5) | 0.6024 | 0.7251 | 0.8670 | 2.7097 | 3.6226 | 3.7611 |
| (0.4, 0, 0) | 0.5865 | 0.6781 | 0.8490 | 2.7180 | 3.6053 | 3.9199 |
| (0.4, 0, 0.5) | 0.5865 | 0.6781 | 0.8490 | 2.7180 | 3.6053 | 3.9199 |
| (0.5, 0, 0) | 0.5837 | 0.6645 | 0.8478 | 2.7329 | 3.5615 | 3.9594 |
| (0.5, 0, 0.5) | 0.5837 | 0.6645 | 0.8478 | 2.7329 | 3.5615 | 3.9594 |

BoltzTraP2 returned 1.2259 eV for the valence band's top and 2.2841 eV for the conduction band's bottom. Their difference is a gap of 1.058 eV, against 1.039 eV in the run that relaxed the cell, which had rVV10 and other settings. A semilocal gap is too narrow, and a hybrid functional widens it by mixing in exact exchange. In separate runs in our DFT code, the dielectric-dependent hybrid of r²SCAN made this state's gap 1.663 eV wider than r²SCAN did, so for transport the two sides were moved that much further apart. That matters only for carriers that heat excites across it, and leaves the masses as they are.

A series can swing between its points, so 40 further k-points beside the edges were calculated and kept out of the fit:

| k | V1 calculated | V1 fitted | C1 calculated | C1 fitted |
| --- | --- | --- | --- | --- |
| (0.007, −0.005, 0.021) | 1.0488 | 1.0488 | 2.2857 | 2.2856 |
| (0.005, 0.026, −0.056) | 1.0492 | 1.0492 | 2.2886 | 2.2883 |
| (−0.019, 0.016, 0.141) | 1.0501 | 1.0501 | 2.2965 | 2.2957 |
| (−0.035, 0.068, −0.113) | 1.0659 | 1.0661 | 2.3418 | 2.3411 |
| (0.007, −0.005, −0.479) | 1.0488 | 1.0488 | 2.2858 | 2.2856 |
| (0.005, 0.026, 0.444) | 1.0492 | 1.0492 | 2.2886 | 2.2883 |
| (−0.019, 0.016, −0.359) | 1.0501 | 1.0501 | 2.2965 | 2.2957 |
| (−0.035, 0.068, 0.386) | 1.0659 | 1.0661 | 2.3418 | 2.3411 |
| (0.007, 0.162, 0.021) | 1.0922 | 1.0922 | 2.4071 | 2.4064 |
| (0.005, 0.193, −0.056) | 1.1092 | 1.1092 | 2.4512 | 2.4507 |
| (−0.019, 0.183, 0.141) | 1.1115 | 1.1114 | 2.4409 | 2.4415 |
| (−0.035, 0.235, −0.113) | 1.1341 | 1.1338 | 2.5426 | 2.5427 |
| (0.007, 0.162, −0.479) | 1.0922 | 1.0922 | 2.4071 | 2.4064 |
| (0.005, 0.193, 0.444) | 1.1092 | 1.1092 | 2.4512 | 2.4507 |
| (−0.019, 0.183, −0.359) | 1.1115 | 1.1114 | 2.4409 | 2.4415 |
| (−0.035, 0.235, 0.386) | 1.1341 | 1.1338 | 2.5426 | 2.5427 |
| (0.007, 0.329, 0.021) | 1.1803 | 1.1801 | 2.6828 | 2.6826 |
| (0.005, 0.359, −0.056) | 1.1946 | 1.1941 | 2.7339 | 2.7346 |
| (−0.019, 0.349, 0.141) | 1.1905 | 1.1907 | 2.7227 | 2.7232 |
| (−0.035, 0.401, −0.113) | 1.1994 | 1.1993 | 2.8183 | 2.8189 |
| (0.007, 0.329, −0.479) | 1.1803 | 1.1801 | 2.6828 | 2.6826 |
| (0.005, 0.359, 0.444) | 1.1946 | 1.1941 | 2.7339 | 2.7346 |
| (−0.019, 0.349, −0.359) | 1.1905 | 1.1907 | 2.7227 | 2.7232 |
| (−0.035, 0.401, 0.386) | 1.1994 | 1.1993 | 2.8183 | 2.8189 |
| (0.007, 0.495, 0.021) | 1.2253 | 1.2252 | 2.8688 | 2.8689 |
| (0.005, −0.474, −0.056) | 1.2247 | 1.2246 | 2.8630 | 2.8632 |
| (−0.019, −0.484, 0.141) | 1.2207 | 1.2202 | 2.8724 | 2.8729 |
| (−0.035, −0.432, −0.113) | 1.2009 | 1.1987 | 2.8550 | 2.8578 |
| (0.007, 0.495, −0.479) | 1.2253 | 1.2252 | 2.8688 | 2.8689 |
| (0.005, −0.474, 0.444) | 1.2247 | 1.2246 | 2.8630 | 2.8632 |
| (−0.019, −0.484, −0.359) | 1.2207 | 1.2202 | 2.8724 | 2.8729 |
| (−0.035, −0.432, 0.386) | 1.2009 | 1.1987 | 2.8550 | 2.8578 |
| (0.107, −0.005, 0.021) | 1.0117 | 1.0111 | 2.5992 | 2.5929 |
| (0.105, 0.026, −0.056) | 0.9980 | 1.0005 | 2.6003 | 2.5908 |
| (0.081, 0.016, 0.141) | 1.0191 | 1.0200 | 2.4805 | 2.4863 |
| (0.065, 0.068, −0.113) | 1.0175 | 1.0186 | 2.4389 | 2.4414 |
| (0.107, 0.495, 0.021) | 1.1133 | 1.1137 | 3.0177 | 3.0177 |
| (0.105, −0.474, −0.056) | 1.1195 | 1.1196 | 3.0075 | 3.0052 |
| (0.081, −0.484, 0.141) | 1.1558 | 1.1553 | 2.9634 | 2.9630 |
| (0.065, −0.432, −0.113) | 1.1759 | 1.1756 | 2.9006 | 2.8995 |

Over all the bands, weighted by how near each level is to its edge, the root mean square miss is 1.1 meV. The series doesn't overshoot the calculated edges.

### Valleys and band edges

A valley is a minimum of a band's distance from the gap. Minima with a barrier of under 15 meV between them count as one valley, which is placed at a point of symmetry if it holds one, and its depth is that of its lowest point. These lie within 0.3 eV of their edge. Copies are those that symmetry makes, less any that are joined in that way, and more copies or bands hold more carriers at the same energy.

| Carriers | k | Depth (eV) | Copies | Bands |
| --- | --- | --- | --- | --- |
| holes | (0, 0.5, 0.5) | 0.000 | 1 | 1 |
| holes | (0.357, 0.317, 0.458) | 0.205 | 2 | 1 |
| electrons | (0, 0, 0) | 0.000 | 1 | 1 |

The highest valence band is 0.38 eV wide among the calculated points, and the lowest conduction band 0.81 eV.

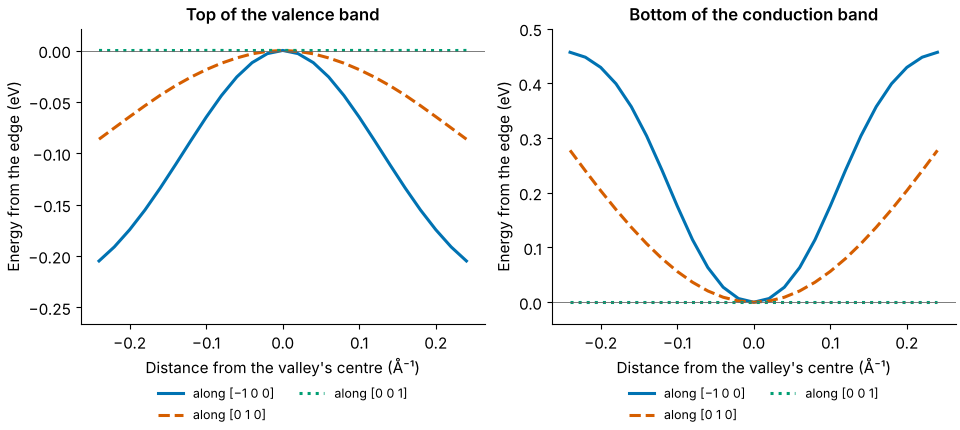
The interpolated bands of Rb3Cu2SeBr3 (S9) near each edge, in r²SCAN, along the three principal axes of that side's conductivity. Thick lines are the band at the edge, and thin ones any of the next three that come into view. The two panels have their own scales.

The band at the holes' edge, in eV from that edge, through k = (0, 0.5, 0.5):

| Distance (Å⁻¹) | Along [−1 0 0] | Along [0 1 0] | Along [0 0 1] |
| --- | --- | --- | --- |
| −0.24 | −0.2048 | −0.0863 | 0.0001 |
| −0.22 | −0.1911 | −0.0753 | 0.0000 |
| −0.20 | −0.1744 | −0.0644 | 0.0000 |
| −0.18 | −0.1552 | −0.0537 | 0.0001 |
| −0.16 | −0.1338 | −0.0435 | 0.0001 |
| −0.14 | −0.1110 | −0.0342 | 0.0000 |
| −0.12 | −0.0877 | −0.0259 | 0.0000 |
| −0.10 | −0.0649 | −0.0186 | 0.0001 |
| −0.08 | −0.0438 | −0.0123 | 0.0001 |
| −0.06 | −0.0257 | −0.0072 | 0.0000 |
| −0.04 | −0.0118 | −0.0032 | 0.0000 |
| −0.02 | −0.0030 | −0.0008 | 0.0001 |
| 0.00 | 0.0001 | 0.0001 | 0.0001 |
| 0.02 | −0.0030 | −0.0008 | 0.0001 |
| 0.04 | −0.0118 | −0.0032 | 0.0000 |
| 0.06 | −0.0257 | −0.0072 | 0.0000 |
| 0.08 | −0.0438 | −0.0123 | 0.0001 |
| 0.10 | −0.0649 | −0.0186 | 0.0001 |
| 0.12 | −0.0877 | −0.0259 | 0.0000 |
| 0.14 | −0.1110 | −0.0342 | 0.0000 |
| 0.16 | −0.1338 | −0.0435 | 0.0001 |
| 0.18 | −0.1552 | −0.0537 | 0.0001 |
| 0.20 | −0.1744 | −0.0644 | 0.0000 |
| 0.22 | −0.1911 | −0.0753 | 0.0000 |
| 0.24 | −0.2048 | −0.0863 | 0.0001 |

Its rise is its mean move away from the gap at ±0.04 Å⁻¹, and a parabola has m/mₑ = 3.81 eV Å² × k² over that rise. These masses are the fitted series' at this one point, and the next section's average over all the warm carriers.

| Along | Rise (meV) | Mass (mₑ) |
| --- | --- | --- |
| [−1 0 0] | 11.90 | 0.51 |
| [0 1 0] | 3.30 | 1.8 |
| [0 0 1] | 0.10 | flat |

The band at the electrons' edge, in eV from that edge, through k = (0, 0, 0):

| Distance (Å⁻¹) | Along [−1 0 0] | Along [0 1 0] | Along [0 0 1] |
| --- | --- | --- | --- |
| −0.24 | 0.4568 | 0.2776 | 0.0000 |
| −0.22 | 0.4478 | 0.2402 | 0.0000 |
| −0.20 | 0.4292 | 0.2039 | 0.0000 |
| −0.18 | 0.3993 | 0.1694 | 0.0000 |
| −0.16 | 0.3574 | 0.1370 | 0.0000 |
| −0.14 | 0.3040 | 0.1070 | 0.0000 |
| −0.12 | 0.2417 | 0.0799 | 0.0000 |
| −0.10 | 0.1759 | 0.0563 | 0.0000 |
| −0.08 | 0.1142 | 0.0365 | 0.0000 |
| −0.06 | 0.0634 | 0.0206 | 0.0000 |
| −0.04 | 0.0274 | 0.0091 | 0.0000 |
| −0.02 | 0.0067 | 0.0022 | 0.0000 |
| 0.00 | 0.0000 | 0.0000 | 0.0000 |
| 0.02 | 0.0067 | 0.0022 | 0.0000 |
| 0.04 | 0.0274 | 0.0091 | 0.0000 |
| 0.06 | 0.0634 | 0.0206 | 0.0000 |
| 0.08 | 0.1142 | 0.0365 | 0.0000 |
| 0.10 | 0.1759 | 0.0563 | 0.0000 |
| 0.12 | 0.2417 | 0.0799 | 0.0000 |
| 0.14 | 0.3040 | 0.1070 | 0.0000 |
| 0.16 | 0.3574 | 0.1370 | 0.0000 |
| 0.18 | 0.3993 | 0.1694 | 0.0000 |
| 0.20 | 0.4292 | 0.2039 | 0.0000 |
| 0.22 | 0.4478 | 0.2402 | 0.0000 |
| 0.24 | 0.4568 | 0.2776 | 0.0000 |

Its rises and masses are found in the same way.

| Along | Rise (meV) | Mass (mₑ) |
| --- | --- | --- |
| [−1 0 0] | 27.40 | 0.22 |
| [0 1 0] | 9.10 | 0.67 |
| [0 0 1] | 0.00 | flat |

### Effective masses

The mass that counts for conduction averages over every valley and band that the carriers occupy. With one time τ between collisions, σ = ne²τ/m, so the calculated σ/τ and n give the tensor 1/m without any knowledge of τ.

For holes at 300 K, BoltzTraP2 returned these densities and conductivities, with σ/τ in 10¹⁶ S/(m s):

| Fermi level into the band (eV) | Holes per cm³ | xx | xy | xz | yy | yz | zz |
| --- | --- | --- | --- | --- | --- | --- | --- |
| −0.210 | 1.00×10¹⁶ | 0.0436 | −0.0043 | 0.0000 | 0.0113 | 0.0000 | 0.0000 |
| −0.190 | 2.18×10¹⁶ | 0.0945 | −0.0093 | 0.0001 | 0.0245 | 0.0000 | 0.0000 |
| −0.170 | 4.72×10¹⁶ | 0.2048 | −0.0201 | 0.0002 | 0.0532 | 0.0000 | 0.0000 |
| −0.150 | 1.02×10¹⁷ | 0.4436 | −0.0435 | 0.0004 | 0.1151 | 0.0001 | 0.0000 |
| −0.130 | 2.21×10¹⁷ | 0.9597 | −0.0941 | 0.0008 | 0.2491 | 0.0001 | 0.0000 |
| −0.110 | 4.78×10¹⁷ | 2.0719 | −0.2032 | 0.0018 | 0.5378 | 0.0003 | 0.0000 |
| −0.090 | 1.03×10¹⁸ | 4.4526 | −0.4371 | 0.0039 | 1.1556 | 0.0007 | 0.0000 |
| −0.070 | 2.19×10¹⁸ | 9.4767 | −0.9322 | 0.0083 | 2.4589 | 0.0014 | 0.0000 |
| −0.050 | 4.60×10¹⁸ | 19.7768 | −1.9538 | 0.0172 | 5.1290 | 0.0030 | 0.0000 |
| −0.030 | 9.34×10¹⁸ | 39.7524 | −3.9617 | 0.0346 | 10.3004 | 0.0060 | 0.0001 |
| −0.010 | 1.80×10¹⁹ | 74.9614 | −7.5973 | 0.0651 | 19.3972 | 0.0112 | 0.0001 |
| +0.010 | 3.20×10¹⁹ | 128.9760 | −13.4683 | 0.1116 | 33.3204 | 0.0188 | 0.0002 |
| +0.030 | 5.21×10¹⁹ | 199.4130 | −21.8431 | 0.1715 | 51.4498 | 0.0280 | 0.0003 |
| +0.050 | 7.84×10¹⁹ | 278.2410 | −32.6097 | 0.2373 | 71.7631 | 0.0370 | 0.0004 |

Between those rows, the 1.0×10¹⁷ holes per cm³ of a net doping of 10¹⁷ have this σ/τ, in the same unit:

```
    0.4339    -0.0425     0.0004
   -0.0425     0.1126     0.0001
    0.0004     0.0001     0.0000
```

Dividing by ne²/mₑ = 0.2818, also in that unit, gives 1/m in 1/mₑ:

```
    1.540    -0.151     0.001
   -0.151     0.400     0.000
    0.001     0.000     0.000
```

Its principal masses are 0.64 along [1 0 0], 2.6 along [0 1 0] and over 30 along [0 0 1]. The conductivity mass of grains side by side is their harmonic mean, 1.55 mₑ. The Fermi level lies 0.151 eV from the edge, inside the gap, where one parabolic band of free electrons would hold 7.41×10¹⁶ per cm³. The density-of-states mass is therefore (1.00×10¹⁷/7.41×10¹⁶)^(2/3) = 1.22 mₑ.

With four different tenths of the k-points left out of the fit, though never the two at the edges, the conductivity mass is 1.547, 1.549, 1.547 and 1.550. Its largest change, 0.0030 mₑ, is taken as the error from the sampling.

For electrons at 300 K, BoltzTraP2 returned these densities and conductivities, with σ/τ in 10¹⁶ S/(m s):

| Fermi level into the band (eV) | Electrons per cm³ | xx | xy | xz | yy | yz | zz |
| --- | --- | --- | --- | --- | --- | --- | --- |
| −0.181 | 1.04×10¹⁶ | 0.1342 | 0.0042 | 0.0001 | 0.0427 | 0.0000 | 0.0000 |
| −0.161 | 2.26×10¹⁶ | 0.2907 | 0.0091 | 0.0003 | 0.0925 | 0.0001 | 0.0000 |
| −0.141 | 4.90×10¹⁶ | 0.6295 | 0.0196 | 0.0006 | 0.2004 | 0.0002 | 0.0000 |
| −0.121 | 1.06×10¹⁷ | 1.3611 | 0.0424 | 0.0014 | 0.4332 | 0.0005 | 0.0000 |
| −0.101 | 2.28×10¹⁷ | 2.9347 | 0.0915 | 0.0029 | 0.9339 | 0.0010 | 0.0000 |
| −0.081 | 4.89×10¹⁷ | 6.2896 | 0.1961 | 0.0063 | 2.0007 | 0.0021 | 0.0000 |
| −0.061 | 1.04×10¹⁸ | 13.3114 | 0.4155 | 0.0132 | 4.2304 | 0.0044 | 0.0000 |
| −0.041 | 2.14×10¹⁸ | 27.4804 | 0.8594 | 0.0273 | 8.7172 | 0.0091 | 0.0000 |
| −0.021 | 4.21×10¹⁸ | 54.2187 | 1.7025 | 0.0539 | 17.1386 | 0.0180 | 0.0001 |
| −0.001 | 7.74×10¹⁸ | 99.5832 | 3.1504 | 0.0991 | 31.2888 | 0.0329 | 0.0001 |
| +0.019 | 1.29×10¹⁹ | 166.6400 | 5.3318 | 0.1658 | 51.8917 | 0.0546 | 0.0002 |
| +0.039 | 1.97×10¹⁹ | 252.8030 | 8.2058 | 0.2517 | 77.8514 | 0.0821 | 0.0003 |
| +0.059 | 2.75×10¹⁹ | 351.6950 | 11.6244 | 0.3503 | 107.0640 | 0.1133 | 0.0005 |
| +0.079 | 3.60×10¹⁹ | 456.8060 | 15.4472 | 0.4553 | 137.6880 | 0.1462 | 0.0007 |
| +0.099 | 4.50×10¹⁹ | 563.2240 | 19.5344 | 0.5619 | 168.5720 | 0.1796 | 0.0009 |
| +0.119 | 5.43×10¹⁹ | 667.6010 | 23.7855 | 0.6666 | 199.0890 | 0.2128 | 0.0012 |

Between those rows, the 1.0×10¹⁷ electrons per cm³ of a net doping of 10¹⁷ have this σ/τ, in the same unit:

```
    1.2849     0.0400     0.0013
    0.0400     0.4090     0.0004
    0.0013     0.0004     0.0000
```

Dividing by ne²/mₑ = 0.2818, also in that unit, gives 1/m in 1/mₑ:

```
    4.560     0.142     0.005
    0.142     1.451     0.002
    0.005     0.002     0.000
```

Its principal masses are 0.22 along [1 0 0], 0.69 along [0 1 0] and over 30 along [0 0 1]. The conductivity mass of grains side by side is their harmonic mean, 0.499 mₑ. The Fermi level lies 0.123 eV from the edge, inside the gap, where one parabolic band of free electrons would hold 2.17×10¹⁷ per cm³. The density-of-states mass is therefore (1.00×10¹⁷/2.17×10¹⁷)^(2/3) = 0.596 mₑ.

With four different tenths of the k-points left out of the fit, though never the two at the edges, the conductivity mass is 0.4970, 0.4996, 0.4963 and 0.4990. Its largest change, 0.0028 mₑ, is taken as the error from the sampling. BoltzTraP2's four fits and sums, for both carriers, took 8 s on 4 CPUs (AMD EPYC).

Hotter carriers reach further from the edge, where a band is no longer a parabola and other valleys begin:

| Carriers | T (K) | Lightest | Middle | Heaviest | Conductivity mass | Density-of-states mass |
| --- | --- | --- | --- | --- | --- | --- |
| holes | 300 | 0.641 | 2.63 | over 30 | 1.55 | 1.22 |
| holes | 600 | 1.01 | 3.90 | over 30 | 2.41 | 1.18 |
| holes | 900 | 1.68 | 5.39 | over 30 | 3.84 | 1.26 |
| electrons | 300 | 0.219 | 0.692 | over 30 | 0.499 | 0.596 |
| electrons | 600 | 0.230 | 0.745 | over 30 | 0.527 | 0.482 |
| electrons | 900 | 0.270 | 0.844 | over 30 | 0.614 | 0.457 |

### The undoped crystal

A band holds carriers as N = 2(m kT/2πħ²)^(3/2) levels at its edge would, with m the density-of-states mass above. Heat then excites nᵢ = √(N_c N_v) exp(−E_g/2kT) of each kind. The gap is 1.058 + 1.663 = 2.721 eV, with the correction from the dielectric-dependent hybrid of r²SCAN, and is kept at its value for atoms at rest. Hybrids differ in how much exact exchange they mix in, and so in the gap. In the calculation of this polymorph's optics, HSE06 widens it by 1.721 − 1.038 = 0.683 eV. That would multiply nᵢ at 300 K by exp((1.663 − 0.683) eV/2kT), which is about 1.7×10⁸, and shows how uncertain nᵢ is.

| T (K) | N_c (per cm³) | N_v (per cm³) | E_g/2kT | nᵢ (per cm³) | Fermi level above the valence top (eV) |
| --- | --- | --- | --- | --- | --- |
| 300 | 1.15×10¹⁹ | 3.39×10¹⁹ | 52.63 | 2.75×10⁻⁴ | 1.375 |
| 600 | 2.37×10¹⁹ | 9.06×10¹⁹ | 26.32 | 1.73×10⁸ | 1.395 |
| 900 | 4.02×10¹⁹ | 1.84×10²⁰ | 17.54 | 2.07×10¹² | 1.420 |

### The Hall effect

With one kind of carrier alone, a Hall measurement gives n/r in place of the carriers' density n. With one time between collisions, the factor r is 1 for a single parabolic band, and departs from it where bands are warped or where light and heavy carriers conduct together. The sums were taken on a mesh of 105×75×15. For each carrier, S is the sum of v²(−∂f/∂E) along an axis, in 1/mₑ, and A is that of the slopes times the band's curvature in the plane of two axes, in 1/mₑ². For a field along axis 3, r₃ = A₁₂/(S₁S₂), and likewise for the others. None is given where the carriers would have to move along an axis with a mass over 3, since they would hop. A time that changes with energy would raise r. The fit and these sums took 5 s on 16 CPUs (AMD EPYC).

For holes, axes 1, 2 and 3 lie along [−1 0 0], [0 1 0] and [0 0 1].

| T (K) | Per cm³ | S₁ | S₂ | S₃ | A₂₃ | A₁₃ | A₁₂ | r₃ |
| --- | --- | --- | --- | --- | --- | --- | --- | --- |
| 300 | 10¹⁷ | 1.559 | 0.3798 | 1.707×10⁻⁶ | 6.728×10⁻⁷ | 4.305×10⁻⁶ | 0.6168 | 1.04 |
| 300 | 10¹⁹ | 1.527 | 0.3705 | 1.416×10⁻⁶ | 4.939×10⁻⁷ | 3.538×10⁻⁶ | 0.5911 | 1.04 |
| 300 | 10²⁰ | 1.204 | 0.2818 | 4.174×10⁻⁷ | 1.804×10⁻⁷ | 6.869×10⁻⁷ | 0.3654 | 1.08 |
| 600 | 10¹⁷ | 0.9860 | 0.2566 | 6.299×10⁻⁷ | 2.067×10⁻⁷ | 1.227×10⁻⁶ | 0.3081 | 1.22 |
| 600 | 10¹⁹ | 0.9627 | 0.2516 | 5.884×10⁻⁷ | 1.891×10⁻⁷ | 1.108×10⁻⁶ | 0.2956 | 1.22 |
| 600 | 10²⁰ | 0.7698 | 0.2131 | 3.675×10⁻⁷ | 1.026×10⁻⁷ | 4.465×10⁻⁷ | 0.2006 | 1.23 |
| 900 | 10¹⁷ | 0.5953 | 0.1858 | 3.611×10⁻⁷ | 9.010×10⁻⁸ | 4.612×10⁻⁷ | 0.1534 | 1.39 |
| 900 | 10¹⁹ | 0.5840 | 0.1837 | 3.513×10⁻⁷ | 8.595×10⁻⁸ | 4.327×10⁻⁷ | 0.1486 | 1.39 |
| 900 | 10²⁰ | 0.4931 | 0.1674 | 2.872×10⁻⁷ | 5.862×10⁻⁸ | 2.468×10⁻⁷ | 0.1115 | 1.35 |

For electrons, axes 1, 2 and 3 lie along [−1 0 0], [0 1 0] and [0 0 1].

| T (K) | Per cm³ | S₁ | S₂ | S₃ | A₂₃ | A₁₃ | A₁₂ | r₃ |
| --- | --- | --- | --- | --- | --- | --- | --- | --- |
| 300 | 10¹⁷ | 4.578 | 1.447 | 3.913×10⁻⁷ | 6.876×10⁻⁷ | −2.823×10⁻⁶ | 6.627 | 1.00 |
| 300 | 10¹⁹ | 4.585 | 1.425 | 4.092×10⁻⁷ | 6.513×10⁻⁷ | −4.906×10⁻⁶ | 6.537 | 1.00 |
| 300 | 10²⁰ | 3.808 | 1.158 | 9.464×10⁻⁶ | 7.926×10⁻⁶ | −1.005×10⁻⁴ | 4.412 | 1.00 |
| 600 | 10¹⁷ | 4.359 | 1.344 | 2.094×10⁻⁶ | 1.991×10⁻⁶ | −2.412×10⁻⁵ | 5.926 | 1.01 |
| 600 | 10¹⁹ | 4.308 | 1.322 | 2.482×10⁻⁶ | 2.291×10⁻⁶ | −2.880×10⁻⁵ | 5.774 | 1.01 |
| 600 | 10²⁰ | 3.329 | 1.089 | 8.421×10⁻⁶ | 5.387×10⁻⁶ | −6.735×10⁻⁵ | 3.801 | 1.05 |
| 900 | 10¹⁷ | 3.704 | 1.185 | 4.175×10⁻⁶ | 3.181×10⁻⁶ | −3.517×10⁻⁵ | 4.718 | 1.08 |
| 900 | 10¹⁹ | 3.614 | 1.162 | 4.519×10⁻⁶ | 3.391×10⁻⁶ | −3.749×10⁻⁵ | 4.542 | 1.08 |
| 900 | 10²⁰ | 2.699 | 0.9600 | 6.945×10⁻⁶ | 4.487×10⁻⁶ | −4.377×10⁻⁵ | 2.975 | 1.15 |

### Limits

A mass's error bar is its largest change when a tenth of the k-points is left out of the fit. That covers the sampling alone, and not the functional or the model. Along [0 0 1] the holes' mass is over 3, so their motion that way would be by hopping, and band transport's values along it aren't to be believed. Along [0 0 1] the electrons' mass is over 3, so their motion that way would be by hopping, and band transport's values along it aren't to be believed. Spin–orbit coupling is left out of S9, though heavy elements make up much of a band edge in the run that relaxed the cell, so that side's mass is uncertain. No Boltzmann mobility is given. It would need the static permittivity and the elastic constants of this cell from DFT. Whether the crystal can be doped is a question for its defects.

## Thermoelectric transport in Rb3Cu2SeBr3 (S9)

The bands are VASP's, in r²SCAN, with a Hubbard U where the polymorph has one.

The values are those of state S9, which stands for the polymorph. The bands, and any rates of scattering, are those of the calculation of the carriers.

### From the bands alone

The Seebeck coefficient S is the mean entropy that a carrier takes with it, over its charge. It depends on how the time between collisions changes with energy, and not on its size, so with few carriers, all of one kind, the bands nearly settle it. Rigid bands are filled to each doping. Two simple models show how much it hangs on the scattering: one time for all carriers, and a rate in proportion to the density of states, as sound waves give. σ/τ is the conductivity for each second of that one time. A mean S is tr(σS)/tr σ, in which each direction counts by its conductivity, so off-diagonal terms can put it outside the three entries shown. The second model's rate can turn the sign of S, which is that model's doing and no prediction. Where heat excites about as many carriers as the doping gives, electrons and holes cancel in S, which then hangs on the gap and on the ratio of their times.

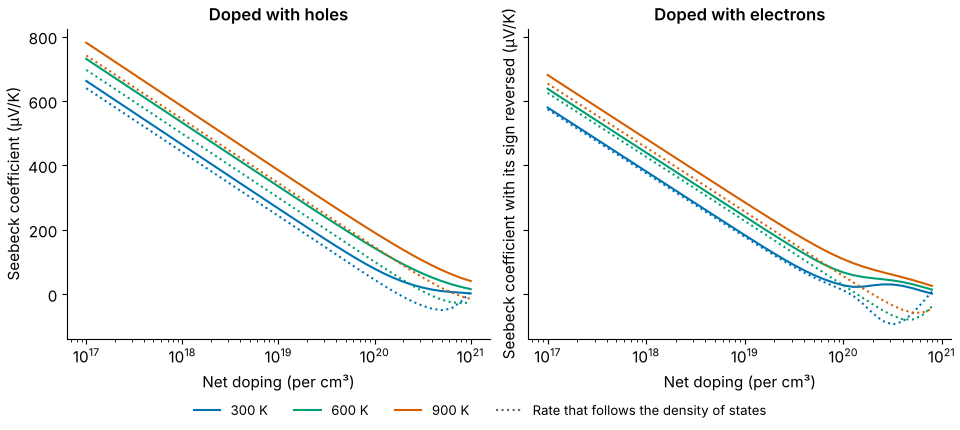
The Seebeck coefficient of Rb3Cu2SeBr3 (S9) from its bands alone, for grains side by side. Solid lines give every carrier the same time between collisions, and dotted ones a rate of scattering in proportion to the density of states.

With holes, BoltzTraP2's sums give the following, with S in μV/K:

| T (K) | Net doping per cm³ | Fermi level into the band (eV) | S xx | S yy | S zz | Mean S | Mean S in the second model | σ/τ (S/(m s)) |
| --- | --- | --- | --- | --- | --- | --- | --- | --- |
| 300 | 10¹⁷ | −0.151 | +662 | +662 | +577 | +662 | +640 | 1.82×10¹⁵ |
| 300 | 3×10¹⁷ | −0.122 | +567 | +567 | +482 | +568 | +545 | 5.46×10¹⁵ |
| 300 | 10¹⁸ | −0.091 | +463 | +463 | +379 | +464 | +442 | 1.82×10¹⁶ |
| 300 | 3×10¹⁸ | −0.062 | +369 | +369 | +285 | +369 | +347 | 5.43×10¹⁶ |
| 300 | 10¹⁹ | −0.028 | +265 | +265 | +184 | +266 | +243 | 1.78×10¹⁷ |
| 300 | 3×10¹⁹ | +0.008 | +172 | +173 | +94 | +173 | +148 | 5.10×10¹⁷ |
| 300 | 10²⁰ | +0.064 | +76 | +82 | +13 | +79 | +45 | 1.39×10¹⁸ |
| 300 | 3×10²⁰ | +0.142 | +14 | +63 | +113 | +22 | −33 | 2.32×10¹⁸ |
| 300 | 10²¹ | +0.242 | −56 | +51 | −8 | +2 | +7 | 2.60×10¹⁸ |
| 600 | 10¹⁷ | −0.352 | +725 | +753 | +689 | +731 | +697 | 1.17×10¹⁵ |
| 600 | 3×10¹⁷ | −0.295 | +630 | +658 | +594 | +636 | +602 | 3.50×10¹⁵ |
| 600 | 10¹⁸ | −0.233 | +527 | +554 | +490 | +533 | +498 | 1.16×10¹⁶ |
| 600 | 3×10¹⁸ | −0.176 | +432 | +460 | +397 | +438 | +404 | 3.48×10¹⁶ |
| 600 | 10¹⁹ | −0.112 | +328 | +358 | +295 | +335 | +300 | 1.14×10¹⁷ |
| 600 | 3×10¹⁹ | −0.051 | +234 | +267 | +209 | +241 | +205 | 3.26×10¹⁷ |
| 600 | 10²⁰ | +0.025 | +134 | +177 | +138 | +143 | +101 | 9.23×10¹⁷ |
| 600 | 3×10²⁰ | +0.111 | +50 | +121 | +118 | +67 | +13 | 1.82×10¹⁸ |
| 600 | 10²¹ | +0.239 | −13 | +49 | +59 | +16 | −26 | 2.49×10¹⁸ |
| 900 | 10¹⁷ | −0.583 | +771 | +816 | +786 | +781 | +742 | 7.34×10¹⁴ |
| 900 | 3×10¹⁷ | −0.498 | +677 | +721 | +692 | +687 | +647 | 2.20×10¹⁵ |
| 900 | 10¹⁸ | −0.405 | +573 | +618 | +588 | +583 | +543 | 7.32×10¹⁵ |
| 900 | 3×10¹⁸ | −0.319 | +478 | +523 | +494 | +488 | +449 | 2.19×10¹⁶ |
| 900 | 10¹⁹ | −0.225 | +375 | +420 | +393 | +385 | +345 | 7.21×10¹⁶ |
| 900 | 3×10¹⁹ | −0.137 | +281 | +328 | +304 | +291 | +250 | 2.09×10¹⁷ |
| 900 | 10²⁰ | −0.035 | +179 | +231 | +219 | +191 | +147 | 6.20×10¹⁷ |
| 900 | 3×10²⁰ | +0.071 | +92 | +151 | +164 | +108 | +56 | 1.39×10¹⁸ |
| 900 | 10²¹ | +0.226 | +29 | +58 | +118 | +41 | −15 | 2.33×10¹⁸ |

With four different tenths of the k-points left out of the fit, the mean S at 300 K and 10¹⁹ holes per cm³ is +266.1, +266.1, +266.0 and +265.9.

With electrons, BoltzTraP2's sums give the following, with S in μV/K:

| T (K) | Net doping per cm³ | Fermi level into the band (eV) | S xx | S yy | S zz | Mean S | Mean S in the second model | σ/τ (S/(m s)) |
| --- | --- | --- | --- | --- | --- | --- | --- | --- |
| 300 | 10¹⁷ | −0.123 | −581 | −576 | −701 | −580 | −574 | 5.65×10¹⁵ |
| 300 | 3×10¹⁷ | −0.094 | −487 | −482 | −608 | −485 | −480 | 1.69×10¹⁶ |
| 300 | 10¹⁸ | −0.062 | −383 | −378 | −509 | −382 | −376 | 5.65×10¹⁶ |
| 300 | 3×10¹⁸ | −0.031 | −288 | −283 | −430 | −287 | −281 | 1.69×10¹⁷ |
| 300 | 10¹⁹ | +0.008 | −185 | −180 | −381 | −184 | −178 | 5.63×10¹⁷ |
| 300 | 3×10¹⁹ | +0.065 | −95 | −92 | −344 | −95 | −88 | 1.66×10¹⁸ |
| 300 | 10²⁰ | +0.208 | −26 | −33 | −109 | −28 | −12 | 4.66×10¹⁸ |
| 300 | 3×10²⁰ | +0.354 | −17 | −54 | −7 | −30 | +93 | 7.67×10¹⁸ |
| 600 | 10¹⁷ | −0.283 | −638 | −639 | −853 | −638 | −625 | 5.35×10¹⁵ |
| 600 | 3×10¹⁷ | −0.226 | −543 | −545 | −758 | −544 | −531 | 1.61×10¹⁶ |
| 600 | 10¹⁸ | −0.163 | −440 | −441 | −654 | −440 | −427 | 5.35×10¹⁶ |
| 600 | 3×10¹⁸ | −0.104 | −345 | −346 | −557 | −345 | −332 | 1.60×10¹⁷ |
| 600 | 10¹⁹ | −0.034 | −241 | −244 | −446 | −242 | −228 | 5.29×10¹⁷ |
| 600 | 3×10¹⁹ | +0.046 | −148 | −154 | −326 | −149 | −132 | 1.53×10¹⁸ |
| 600 | 10²⁰ | +0.183 | −62 | −86 | −152 | −68 | −28 | 4.15×10¹⁸ |
| 600 | 3×10²⁰ | +0.326 | −29 | −72 | −41 | −44 | +63 | 7.01×10¹⁸ |
| 900 | 10¹⁷ | −0.465 | −678 | −693 | −825 | −681 | −654 | 4.59×10¹⁵ |
| 900 | 3×10¹⁷ | −0.380 | −583 | −598 | −730 | −586 | −560 | 1.38×10¹⁶ |
| 900 | 10¹⁸ | −0.286 | −479 | −494 | −626 | −483 | −456 | 4.58×10¹⁶ |
| 900 | 3×10¹⁸ | −0.199 | −385 | −400 | −530 | −388 | −361 | 1.37×10¹⁷ |
| 900 | 10¹⁹ | −0.100 | −282 | −298 | −421 | −286 | −257 | 4.48×10¹⁷ |
| 900 | 3×10¹⁹ | +0.002 | −189 | −210 | −314 | −194 | −161 | 1.28×10¹⁸ |
| 900 | 10²⁰ | +0.142 | −100 | −134 | −181 | −109 | −56 | 3.44×10¹⁸ |
| 900 | 3×10²⁰ | +0.294 | −48 | −90 | −76 | −62 | +31 | 6.29×10¹⁸ |

With four different tenths of the k-points left out of the fit, the mean S at 300 K and 10¹⁹ electrons per cm³ is −183.4, −184.1, −183.1 and −183.6.

### Limits

The error bar on a Seebeck coefficient from the bands alone is its largest change when a tenth of the k-points is left out of the fit. That covers the sampling alone, and not the functional or the model. Along [0 0 1] the holes' mass is over 3, so their motion that way would be by hopping, and band transport's values along it aren't to be believed. Along [0 0 1] the electrons' mass is over 3, so their motion that way would be by hopping, and band transport's values along it aren't to be believed. Spin–orbit coupling is left out of S9, though heavy elements make up much of a band edge in the run that relaxed the cell, so that side's mass is uncertain. No power factor is given. It would need the static permittivity and the elastic constants of this cell from DFT. The bands are taken as rigid, and as they are at 0 K. Whether the crystal can be doped so far, or survives these temperatures, isn't decided here.
